# Simulated properties of V2Fe5Te2S8, polymorph S604

The nominal charges in V2Fe5Te2S8 are V +5, Fe +2, Te -2 and S -2. A structure search gave the polymorphs and their orderings their names. “The learned potential” is the interatomic potential of that search. Our DFT code, like VASP, is a plane-wave DFT code. These logs supplement a report on the compound, whose other calculations supply the inputs that aren't derived here.

S604, an ordered state, as partly relaxed in r²SCAN+rVV10 with no U, in fractional coordinates:
P1; a 3.475, b 6.096, c 28.674, α 86.0, β 89.8, γ 90.0
V 0.622 0.882 0.807
V 0.635 0.751 0.193
V 0.121 0.366 0.807
V 0.135 0.236 0.193
Fe 0.624 0.906 0.704
Fe 0.633 0.706 0.296
Fe 0.626 0.943 0.602
Fe 0.631 0.676 0.398
Fe 0.629 0.642 0.500
Fe 0.124 0.411 0.703
Fe 0.133 0.212 0.297
Fe 0.126 0.442 0.602
Fe 0.131 0.175 0.398
Fe 0.129 0.142 0.500
Te 0.626 0.731 0.952
Te 0.624 0.700 0.048
Te 0.624 0.211 0.048
Te 0.626 0.241 0.952
S 0.620 0.527 0.850
S 0.636 0.425 0.150
S 0.123 0.725 0.755
S 0.134 0.559 0.245
S 0.625 0.593 0.653
S 0.632 0.359 0.347
S 0.127 0.792 0.551
S 0.630 0.992 0.449
S 0.121 0.027 0.853
S 0.136 0.926 0.147
S 0.623 0.224 0.754
S 0.634 0.058 0.246
S 0.125 0.093 0.653
S 0.132 0.859 0.346
S 0.627 0.292 0.551
S 0.130 0.492 0.449
V has 6 S at 2.37–2.57 Å; Fe has 6 S at 2.47–2.50 Å; Te–Te contacts of 2.73–3.11 Å.
By those neighbours, the V polyhedra share edges with one another and form sheets; the Fe polyhedra share corners, edges and faces with one another and form sheets. All the bonds between cations and anions together form isolated groups and sheets.

A calculation below may use another cell or other axes, or relax the structure again.

## Magnetism of V2Fe5Te2S8, polymorph S604

These runs look for the magnetic ground state. They fix a Hubbard U, try several fillings of the open shells, and go on to compare spin orders where there are any to compare.

Starting structure, polymorph S604, from a relaxation in r²SCAN+rVV10 that didn't meet its tolerances
atoms  volume (Å³ an atom)
34     17.822

Our DFT code, linear response in r²SCAN+U, polymorph S604, in a first state, with U in = Fe 4.0 eV, V 4.0 eV, cell repeated 2×1×1
Crystal: 68 atoms, lattice volume = 1211.911 Å³
V (atom 16 and its equivalents): n₀ = 3.6528, χ₀ = -0.9659 eV⁻¹, χ = -0.1585 eV⁻¹, U = 5.295 eV
V (atom 17 and its equivalents): n₀ = 3.6063, χ₀ = -0.8957 eV⁻¹, χ = -0.1715 eV⁻¹, U = 4.780 eV
V (atom 18 and its equivalents): n₀ = 3.4732, χ₀ = -0.3754 eV⁻¹, χ = -0.1439 eV⁻¹, U = 4.287 eV
V (atom 19 and its equivalents): n₀ = 3.4890, χ₀ = -0.3586 eV⁻¹, χ = -0.1394 eV⁻¹, U = 4.387 eV
Fe (atom 20 and its equivalents): n₀ = 6.3077, χ₀ = -0.1112 eV⁻¹, χ = -0.0758 eV⁻¹, U = 4.204 eV
Fe (atom 21 and its equivalents): n₀ = 6.3044, χ₀ = -0.1125 eV⁻¹, χ = -0.0760 eV⁻¹, U = 4.272 eV
Fe (atom 22 and its equivalents): n₀ = 6.2769, χ₀ = -0.1009 eV⁻¹, χ = -0.0712 eV⁻¹, U = 4.135 eV
Fe (atom 23 and its equivalents): n₀ = 6.2823, χ₀ = -0.1085 eV⁻¹, χ = -0.0742 eV⁻¹, U = 4.253 eV
(the other sites' lines are left out, though they count in each element's mean)

Our DFT code, linear response in r²SCAN+U, polymorph S604, in the lowest state of the search below, with U in = Fe 4.2 eV, V 4.69 eV, cell repeated 2×1×1
Crystal: 68 atoms, lattice volume = 1211.911 Å³
The response gave no U.



Occupation-matrix control in r²SCAN+U, polymorph S604, V with 0 electrons: 1 of 1 starts converged (the shell has 1 high-spin filling), and the lowest 1 are listed. Heights are counted from the state that the search began with, which lies below them all
start           above lowest (eV an ion)  gap (eV)  moments (μB)
↑ none, ↓ none  0.1280                    0.00      S |m| 0.03 to 0.18 V |m| 1.91 to 2.37 Fe |m| 3.58 to 3.62

Occupation-matrix control in r²SCAN+U, polymorph S604, Fe with 6 electrons: 9 of 9 starts converged (the shell has 5 high-spin fillings), and the lowest 9 are listed. Heights are counted from the state that the search began with, which lies below them all
start                         above lowest (eV an ion)  gap (eV)  moments (μB)
↑ z2 xz yz x2-y2 xy, ↓ x2-y2  0.0434                    0.00      S |m| 0.05 to 0.20 V |m| 1.99 to 2.32 Fe |m| 3.58 to 3.62
↑ z2 xz yz x2-y2 xy, ↓ xy     0.0442                    0.00      S |m| 0.05 to 0.20 V |m| 1.99 to 2.32 Fe |m| 3.58 to 3.62
↑ z2 xz yz x2-y2 xy, ↓ yz     0.0445                    0.00      S |m| 0.05 to 0.20 V |m| 1.99 to 2.32 Fe |m| 3.58 to 3.62
↑ z2 xz yz x2-y2 xy, ↓ xz     0.0445                    0.00      S |m| 0.05 to 0.20 V |m| 1.99 to 2.32 Fe |m| 3.58 to 3.62
↑ z2 xz yz x2-y2 xy, ↓ z2     0.0464                    0.00      S |m| 0.05 to 0.20 V |m| 1.99 to 2.32 Fe |m| 3.58 to 3.63
↑ z2 xz yz, ↓ z2 xz yz        0.5992                    0.00      S |m| 0.00 to 0.19 V |m| 1.93 to 2.27 Fe |m| 0.02 to 3.54
↑ z2 xz yz xy, ↓ yz xy        0.6989                    0.00      S |m| 0.02 to 0.21 V |m| 1.98 to 2.31 Fe |m| 2.00 to 3.58
↑ z2 xz yz xy, ↓ xz yz        0.7036                    0.00      S |m| 0.00 to 0.21 V |m| 1.98 to 2.30 Fe |m| 2.03 to 3.58
↑ xz yz xy, ↓ xz yz xy        0.9994                    0.00      S |m| 0.00 to 0.19 V |m| 1.95 to 2.26 Fe |m| 0.00 to 0.02

U-ramping in r²SCAN+U, polymorph S604
share of U  E (eV)        gap (eV)
0           -99017.29064  0.0
0.1         -99014.40349  0.0
0.2         -99011.80297  0.0
0.4         -99007.1176   0.0
0.6         -99002.86382  0.0
0.8         -98998.91239  0.0
1           -98995.20088  0.0

The routes to the ground state at that U, polymorph S604. Each is named for its start, which the run is free to leave. The fillings tried have the nominal charge's count of electrons, or one within an electron of it. Where none of them beat the state that the search began with, an element's lowest filling is that state's
route                          E (eV)        gap (eV)  moments (μB)
lowest of all                  -98996.24436  0.0       S |m| 0.00 to 0.13 V -2.33,-2.00,-1.93,-1.87 Fe |m| 3.51 to 3.60
each element's lowest filling  -98995.52555  0.0       S |m| 0.05 to 0.20 V +1.99,+1.99,+2.32,+2.32 Fe |m| 3.58 to 3.62
Our code's search              -98996.24436  0.0       S |m| 0.00 to 0.13 V -2.33,-2.00,-1.93,-1.87 Fe |m| 3.51 to 3.60
U-ramping                      -98995.20088  0.0       S |m| 0.04 to 0.17 V +1.93,+1.93,+1.90,+1.90 Fe |m| 3.48 to 3.62

Unlike fillings after relaxation of the cell and atoms in r²SCAN+U+D4, polymorph S604. The spin orders are calculated on filling 3
state      atoms  volume (Å³ an atom)  space group  E (eV)        gap (eV)  moments (μB)
filling 1  34     19.52                P1           -99002.9839   0.0       S |m| 0.01 to 0.25 V +2.49,+2.49,+2.02,+2.02 Fe |m| 3.63 to 3.65
filling 2  34     19.486               P1           -99002.93143  0.0       S |m| 0.02 to 0.25 V +2.49,+2.49,+2.03,+2.03 Fe |m| 3.62 to 3.66
filling 3  34     19.71                P1           -99003.41006  0.0       S |m| 0.02 to 0.15 V +2.04,+2.51,+2.51,+2.04 Fe |m| 3.64 to 3.66

The same in HSE06+D4, polymorph S604
state      E (eV)        gap (eV)  moments (μB)
filling 3  -98849.67527  0.0       S |m| 0.05 to 0.20 V +1.85,+2.40,+2.43,+1.89 Fe |m| 3.61 to 3.63
filling 1  -98849.55756  0.0       S |m| 0.07 to 0.19 V +2.25,+2.25,+1.81,+1.81 Fe |m| 3.60 to 3.63
filling 2  -98849.62166  0.0       S |m| 0.07 to 0.20 V +2.26,+2.26,+1.82,+1.82 Fe |m| 3.61 to 3.63

The primitive cell to which the supercells and wavevectors below refer, and its spins, polymorph S604
a =   3.6424   0.0347  -0.0451  (Å; length 3.643)
b =   0.0610   6.3257   0.0817  (Å; length 6.327)
c =  -0.2712   2.4820  29.1237  (Å; length 29.231)
element  fractional position   moment (μB)
V        0.6855 0.8433 0.8090  +2.04
V        0.5544 0.7775 0.1878  +2.50
V        0.1917 0.3305 0.8099  +2.51
V        0.0653 0.2485 0.1918  +2.04
Fe       0.6684 0.8896 0.7033  +3.64
Fe       0.5839 0.7181 0.2942  +3.64
Fe       0.6483 0.9490 0.6017  +3.66
Fe       0.6164 0.6853 0.3976  +3.65
Fe       0.6325 0.6588 0.5002  +3.65
Fe       0.1687 0.3900 0.7042  +3.65
Fe       0.0839 0.2246 0.2970  +3.64
Fe       0.1533 0.4473 0.6017  +3.66
Fe       0.1135 0.1861 0.3980  +3.66
Fe       0.1368 0.1586 0.5002  +3.65

The order that is called the lowest from here on, polymorph S604
ududuudduuuddu in 100/010/001

Our DFT code, HSE06, polymorph S604, the lowest order, run in supercell 100/010/001
Crystal: 34 atoms, lattice volume = 670.152 Å³
Magnetization: 7.8333 μB (189.9167 up, 182.0833 down)
Absolute magnetization: 48.4435 μB (∫|ρ↑−ρ↓|, with the PAW one-centre terms)
E sigma→0 (E₀):  -98838.205625 eV

Our DFT code, HSE06, polymorph S604, a rival (uuuuuudduuuddu in 100/010/001), run in supercell 100/010/001
Crystal: 34 atoms, lattice volume = 670.152 Å³
Magnetization: 17.5000 μB (194.7500 up, 177.2500 down)
Absolute magnetization: 48.8283 μB (∫|ρ↑−ρ↓|, with the PAW one-centre terms)
E sigma→0 (E₀):  -98838.128330 eV

No Monte Carlo for polymorph S604, as the fit doesn't determine the couplings: it misses an order that is left out by over two fifths of the rms energy
range of the orders' energies, a spin, over k_B (K): 483

The lowest order after its own relaxation in r²SCAN+U+D4, polymorph S604
state         atoms  volume (Å³ an atom)  space group  E (eV)        gap (eV)  moments (μB)
lowest order  34     19.534               P1           -99003.92665  0.0       S |m| 0.00 to 0.14 V +2.03,-2.47,+2.50,-1.98 Fe |m| 3.56 to 3.61



Our DFT code, the lowest of the runs with spin–orbit coupling, polymorph S604. Fully relativistic potentials give this energy a zero of its own.
r²SCAN+U gives a shell that isn't half full too little orbital moment, in an f shell by several times, so its orbital and total moments here are unreliable
Magnetization: |M| = 7.9949 μB,  M = (+5.6502, +5.6563, -0.0009) μB
E sigma→0 (E₀):  -98932.695484 eV
--- Hubbard shell moments (per corrected site; Tr N in electrons; μ in μ_B) ---
  shell 0 (V): Tr N=3.3782  μ_S=(+1.6743, +1.6743, +0.0003)  μ_L=(-0.0287, -0.0193, -0.0038)  μ=(+1.6456, +1.6549, -0.0035)
  shell 1 (V): Tr N=3.5731  μ_S=(-2.0697, -2.0698, -0.0001)  μ_L=(+0.0238, +0.0193, +0.0001)  μ=(-2.0459, -2.0504, +0.0001)
  shell 2 (V): Tr N=3.5825  μ_S=(+2.1014, +2.1012, -0.0002)  μ_L=(-0.0238, -0.0193, -0.0003)  μ=(+2.0776, +2.0819, -0.0005)
  shell 3 (V): Tr N=3.4020  μ_S=(-1.6505, -1.6500, -0.0000)  μ_L=(+0.0222, +0.0227, +0.0052)  μ=(-1.6284, -1.6273, +0.0051)
  shell 4 (Fe): Tr N=6.2747  μ_S=(+2.6007, +2.6010, -0.0000)  μ_L=(+0.0275, +0.0398, -0.0051)  μ=(+2.6282, +2.6408, -0.0051)
  (the other shells' lines are left out)

On the structure relaxed in HSE06+D4, polymorph S604 (34 atoms, P1, 17.206 Å³ an atom). The gaps are between the points of a coarse k-mesh, and so are upper limits
method and order          E (eV)        gap (eV)  net moment (μB)  moments (μB)
HSE06+D4, lowest order    -98849.69273  0.0       7.33             V +1.73,-1.76,+1.92,-2.13 Fe |m| 3.27 to 3.43
HSE06+D4, parallel spins  -98843.97768  0.0       25.33            S |m| 0.00 to 0.12 V +1.72,+1.86,+1.89,+2.20 Fe |m| 0.05 to 3.50
runs in which some moments turned over or changed size, to under a third, and which so ended in another state than they started in: that relaxation; the second row
runs in which an ion fell to a lower spin than it had in that relaxation, so that their energies don't compare spin orders: the second row

The lowest order's own cell after that relaxation, and its moments over 0.3 μB, polymorph S604. Some moments turned over or were lost in that relaxation, so this is no longer the lowest order
a =   3.3609   0.0627   0.0093  (Å; length 3.361)
b =   0.1052   6.1871  -0.0488  (Å; length 6.188)
c =   0.2032   1.8287  28.1280  (Å; length 28.188)
element  fractional position   moment (μB)
V        0.6203 0.8552 0.8001  +1.72
V        0.5754 0.7264 0.1897  -1.75
V        0.1216 0.3497 0.8002  +1.88
V        0.1199 0.1917 0.1962  -2.13
Fe       0.5800 0.6625 0.2984  +3.44
Fe       0.6967 0.9922 0.6039  -1.96
Fe       0.6044 0.6621 0.4028  -1.90
Fe       0.6348 0.7025 0.5020  +1.92
Fe       0.1535 0.4015 0.6988  +1.95
Fe       0.1046 0.1759 0.2970  +3.40
Fe       0.1913 0.5061 0.6015  -1.93
Fe       0.1049 0.1646 0.4013  -3.42

### Limits

An order is the lowest only among the collinear ones that were tried, and on the one state of the open shells that they started from. Any temperature is for classical spins with fitted couplings. For an open f shell that isn't half filled, those leave out the shell's large anisotropy, and the temperature is no prediction.

## Thermal expansion and heat capacity of polymorph S604

The phonons here are calculated in the learned interatomic potential that was used for the structure search.

A harmonic crystal doesn't expand. A real one does because its frequencies change with strain, so that straining it can lower the phonons' free energy at the cost of some elastic energy. Two routes are taken. The first expands to first order about the static structure, which gives every direction. The second finds the least of the free energy over several volumes, which also gives the bulk modulus against temperature, but it keeps the static shape of the cell at each volume. Neither includes the change of frequency that the phonons' own amplitudes bring.

### Polymorph S604

The structure (P1, 34 atoms) was taken from DFT and relaxed again in the learned potential, since phonons need a structure at rest in the forces that are used. Its volume went from 17.822 to 17.821 Å³ per atom, a change of 0.0%, and the furthest that an atom moved within the cell was 0.029 Å. The conventional cell is then a = 3.475, b = 6.096 and c = 28.675 Å, with α = 94.1°, β = 90.0° and γ = 90.0°.

The force constants come from moving each of the 34 atoms of the primitive cell by ±0.02 Å along three axes, in a supercell of 2448 atoms whose shortest repeat is 38.0 Å. On a mesh of 20×10×2 wave vectors, which avoids Γ, the frequencies reach 10.10 THz and average 5.53 THz. As interpolated, the lowest is imaginary, at 1.97i THz, and the 0.22% of the modes that are imaginary or under 0.1 THz are left out of every sum.

The softest interpolated modes were calculated again in supercells that hold their wave vectors, which are given in the conventional cell's reciprocal axes.

| q | Atoms in the supercell | Lowest mode as interpolated (THz) | Calculated directly (THz) |
| --- | --- | --- | --- |
| (1/5, −4/15, −4/15) | 510 | 2.02i | 2.01i |
| (−1/8, −1/4, 0) | 272 | 1.64i | 1.70i |

The mesh's modes are spread as follows, per atom of the crystal. Each mode is divided among the elements by their shares of its kinetic energy.

| Frequency (THz) | All | S | V | Fe | Te |
| --- | --- | --- | --- | --- | --- |
| 0.00 to 0.34 | 0.0044 | 0.0001 | 0.0000 | 0.0001 | 0.0041 |
| 0.34 to 0.67 | 0.0131 | 0.0010 | 0.0004 | 0.0011 | 0.0105 |
| 0.67 to 1.01 | 0.0387 | 0.0019 | 0.0011 | 0.0017 | 0.0339 |
| 1.01 to 1.35 | 0.0443 | 0.0036 | 0.0020 | 0.0036 | 0.0351 |
| 1.35 to 1.68 | 0.0704 | 0.0070 | 0.0047 | 0.0072 | 0.0516 |
| 1.68 to 2.02 | 0.0553 | 0.0088 | 0.0059 | 0.0110 | 0.0295 |
| 2.02 to 2.36 | 0.1185 | 0.0236 | 0.0192 | 0.0500 | 0.0256 |
| 2.36 to 2.69 | 0.1797 | 0.0326 | 0.0309 | 0.0865 | 0.0298 |
| 2.69 to 3.03 | 0.1765 | 0.0314 | 0.0337 | 0.0828 | 0.0286 |
| 3.03 to 3.37 | 0.1766 | 0.0303 | 0.0377 | 0.0913 | 0.0173 |
| 3.37 to 3.70 | 0.1835 | 0.0299 | 0.0411 | 0.1004 | 0.0121 |
| 3.70 to 4.04 | 0.1681 | 0.0183 | 0.0274 | 0.1181 | 0.0043 |
| 4.04 to 4.38 | 0.1116 | 0.0164 | 0.0252 | 0.0672 | 0.0027 |
| 4.38 to 4.71 | 0.0763 | 0.0067 | 0.0068 | 0.0604 | 0.0024 |
| 4.71 to 5.05 | 0.0618 | 0.0054 | 0.0020 | 0.0537 | 0.0007 |
| 5.05 to 5.39 | 0.0659 | 0.0025 | 0.0006 | 0.0246 | 0.0381 |
| 5.39 to 5.72 | 0.0435 | 0.0098 | 0.0003 | 0.0135 | 0.0199 |
| 5.72 to 6.06 | 0.0626 | 0.0496 | 0.0003 | 0.0128 | 0.0000 |
| 6.06 to 6.40 | 0.0437 | 0.0359 | 0.0004 | 0.0073 | 0.0000 |
| 6.40 to 6.73 | 0.0590 | 0.0494 | 0.0010 | 0.0086 | 0.0000 |
| 6.73 to 7.07 | 0.0684 | 0.0599 | 0.0016 | 0.0069 | 0.0000 |
| 7.07 to 7.41 | 0.0966 | 0.0828 | 0.0021 | 0.0116 | 0.0000 |
| 7.41 to 7.74 | 0.1279 | 0.1112 | 0.0035 | 0.0132 | 0.0000 |
| 7.74 to 8.08 | 0.1162 | 0.0989 | 0.0051 | 0.0121 | 0.0000 |
| 8.08 to 8.42 | 0.1518 | 0.1264 | 0.0140 | 0.0113 | 0.0000 |
| 8.42 to 8.75 | 0.1788 | 0.1490 | 0.0206 | 0.0092 | 0.0000 |
| 8.75 to 9.09 | 0.1800 | 0.1545 | 0.0191 | 0.0064 | 0.0000 |
| 9.09 to 9.43 | 0.1274 | 0.1131 | 0.0098 | 0.0045 | 0.0000 |
| 9.43 to 9.76 | 0.1400 | 0.1176 | 0.0177 | 0.0047 | 0.0000 |
| 9.76 to 10.10 | 0.0529 | 0.0342 | 0.0183 | 0.0004 | 0.0000 |

#### Heat capacity and entropy

With x = hν/kT, a mode adds k·x²eˣ/(eˣ − 1)² to the heat capacity, k[x/(eˣ − 1) − ln(1 − e⁻ˣ)] to the entropy, and hν/2 + kT ln(1 − e⁻ˣ) to the free energy. These are averaged over the mesh, and given per atom. The mean square frequency is 38.16 THz², which corresponds to a Debye temperature of (h/k)·√(5⟨ν²⟩/3) = 383 K.

| T (K) | Free energy (meV) | Energy (meV) | Entropy (k) | Cv (k) | Cv (J/(g K)) |
| --- | --- | --- | --- | --- | --- |
| 0 | 34.35 | 34.35 | 0.0000 | 0.0000 | 0.0000 |
| 30 | 34.21 | 34.65 | 0.1706 | 0.3691 | 0.0584 |
| 40 | 34.01 | 35.07 | 0.3093 | 0.6068 | 0.0961 |
| 50 | 33.67 | 35.70 | 0.4696 | 0.8359 | 0.1323 |
| 75 | 32.19 | 38.06 | 0.9075 | 1.3422 | 0.2125 |
| 100 | 29.76 | 41.40 | 1.3514 | 1.7451 | 0.2763 |
| 125 | 26.39 | 45.50 | 1.7748 | 2.0446 | 0.3237 |
| 150 | 22.13 | 50.15 | 2.1677 | 2.2606 | 0.3579 |
| 200 | 11.26 | 60.54 | 2.8590 | 2.5302 | 0.4006 |
| 250 | −2.35 | 71.79 | 3.4411 | 2.6791 | 0.4242 |
| 300 | −18.27 | 83.54 | 3.9381 | 2.7678 | 0.4382 |
| 350 | −36.19 | 95.59 | 4.3693 | 2.8243 | 0.4471 |
| 400 | −55.85 | 107.85 | 4.7491 | 2.8622 | 0.4531 |
| 450 | −77.05 | 120.24 | 5.0878 | 2.8888 | 0.4574 |
| 500 | −99.64 | 132.73 | 5.3932 | 2.9081 | 0.4604 |
| 600 | −148.48 | 157.91 | 5.9259 | 2.9337 | 0.4645 |
| 700 | −201.55 | 183.27 | 6.3794 | 2.9493 | 0.4669 |
| 800 | −258.26 | 208.73 | 6.7739 | 2.9596 | 0.4686 |
| 900 | −318.16 | 234.26 | 7.1230 | 2.9666 | 0.4697 |
| 1000 | −380.92 | 259.85 | 7.4358 | 2.9717 | 0.4705 |

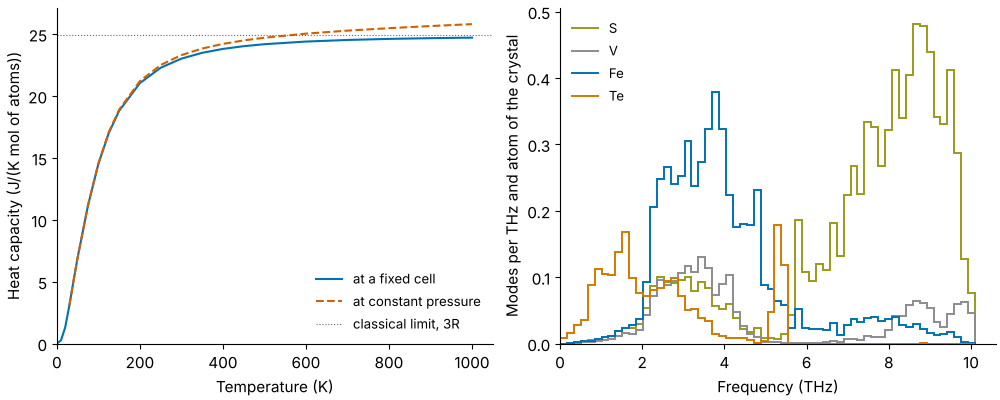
The lattice's heat capacity in S604 (left), and the density of the phonons from which it comes, divided among the elements by their shares of each mode's kinetic energy (right).

#### Stiffness

The cell was strained by ±0.6% in each of the six Voigt directions, with shears as engineering strains, and its atoms were relaxed each time. x, y and z are the Cartesian axes in which the conventional cell's unit vectors are a = (−1.000, 0.000, 0.001), b = (0.000, −1.000, 0.000), c = (0.001, 0.071, 0.997). Stresses are in GPa, and positive in tension.

| Strain | xx | yy | zz | yz | xz | xy | Energy (meV/atom) | Largest shift (Å) |
| --- | --- | --- | --- | --- | --- | --- | --- | --- |
| +xx | 0.497 | 0.173 | 0.162 | 0.002 | 0.000 | 0.000 | 0.169 | 0.017 |
| −xx | −0.518 | −0.167 | −0.165 | −0.001 | 0.001 | 0.000 | 0.174 | 0.017 |
| +yy | 0.173 | 0.649 | 0.163 | 0.000 | 0.000 | 0.000 | 0.221 | 0.018 |
| −yy | −0.168 | −0.675 | −0.166 | 0.002 | 0.001 | 0.000 | 0.226 | 0.018 |
| +zz | 0.156 | 0.157 | 0.644 | 0.000 | 0.001 | 0.000 | 0.220 | 0.023 |
| −zz | −0.171 | −0.173 | −0.679 | 0.001 | 0.000 | 0.000 | 0.227 | 0.021 |
| +yz | 0.001 | −0.004 | −0.006 | 0.035 | 0.001 | 0.000 | 0.012 | 0.054 |
| −yz | −0.001 | −0.003 | −0.006 | −0.033 | 0.000 | 0.000 | 0.011 | 0.054 |
| +xz | −0.001 | −0.002 | −0.003 | 0.001 | 0.022 | 0.001 | 0.008 | 0.057 |
| −xz | 0.000 | −0.002 | −0.004 | 0.001 | −0.021 | −0.001 | 0.007 | 0.058 |
| +xy | −0.001 | −0.003 | 0.000 | 0.001 | 0.002 | 0.162 | 0.057 | 0.005 |
| −xy | −0.001 | −0.003 | 0.000 | 0.001 | −0.001 | −0.162 | 0.057 | 0.005 |

Each column of the stiffness is the difference between two such stresses over 0.012. So C₁₁ = (0.497 − (−0.518))/0.012 = 84.6 GPa. Making the matrix symmetric and giving it the relaxed structure's symmetry changes no entry by more than 0.1 GPa.

| C (GPa) | xx | yy | zz | yz | xz | xy |
| --- | --- | --- | --- | --- | --- | --- |
| xx | 84.6 | 28.4 | 27.3 | 0.2 | −0.1 | 0.0 |
| yy | 28.4 | 110.3 | 27.5 | −0.1 | 0.0 | 0.0 |
| zz | 27.3 | 27.5 | 110.3 | 0.0 | 0.1 | 0.0 |
| yz | 0.2 | −0.1 | 0.0 | 5.7 | 0.0 | 0.0 |
| xz | −0.1 | 0.0 | 0.1 | 0.0 | 3.6 | 0.2 |
| xy | 0.0 | 0.0 | 0.0 | 0.0 | 0.2 | 27.0 |

Its least eigenvalue is 3.6 GPa, so it resists every strain. Its inverse is the compliance S, and one over the sum of S's upper left nine entries is the static bulk modulus under even pressure, 51.6 GPa.

#### Grüneisen parameters

The force constants were calculated again in each of the twelve strained cells. A mode with eigenvector e and angular frequency ω then has γᵢ = −⟨e|∂D/∂εᵢ|e⟩/(2ω²) = −∂ln ω/∂εᵢ, where D is the dynamical matrix, and its volume parameter is the mean of γ along x, y and z. The optical modes at Γ are these. Modes within 0.005 THz share their mean. No separate long-range electric term is added to the phonons, so the splitting of longitudinal from transverse optical modes is missing at Γ and rough near it.

| Mode | THz | Mostly | γ xx | γ yy | γ zz | γ volume |
| --- | --- | --- | --- | --- | --- | --- |
| 4 | 0.20 | Te 71% | 10.45 | 16.32 | 20.77 | 15.85 |
| 5 | 0.45 | Te 71% | 2.60 | 8.18 | 14.37 | 8.39 |
| 6 | 0.76 | S 40% | 0.72 | 2.77 | 4.37 | 2.62 |
| 7 | 0.77 | S 43% | 2.79 | 1.85 | 3.19 | 2.61 |
| 8 | 1.07 | Te 100% | 3.12 | −10.08 | −0.10 | −2.35 |
| 9 | 1.15 | Te 92% | 0.08 | −0.99 | −3.37 | −1.42 |
| 10 | 1.28 | Te 65% | 2.40 | 2.13 | 8.03 | 4.18 |
| 11 | 1.46 | Te 100% | −0.91 | −0.55 | −0.14 | −0.53 |
| 12 | 1.51 | S 39% | 2.07 | 2.17 | 2.93 | 2.39 |
| 13 | 1.51 | S 40% | 2.07 | 2.17 | 2.93 | 2.39 |
| 14 | 1.74 | S 40% | 1.57 | 1.60 | 3.41 | 2.19 |
| 15 | 1.80 | Te 100% | 0.69 | −4.36 | −0.72 | −1.46 |
| 16 | 1.97 | Te 99% | −0.06 | 0.21 | 4.53 | 1.56 |
| 17 | 2.18 | Fe 73% | −3.32 | −4.61 | −1.52 | −3.15 |
| 18 | 2.25 | Fe 82% | 0.10 | −2.63 | −0.88 | −1.13 |
| 19 | 2.27 | Fe 49% | 0.89 | 2.34 | 2.40 | 1.88 |
| 20 | 2.31 | Fe 50% | 2.44 | 0.98 | 2.41 | 1.94 |
| 21 | 2.53 | Fe 43% | −2.82 | −3.21 | 0.13 | −1.97 |
| 22 | 2.64 | Fe 70% | 0.75 | −1.65 | −0.48 | −0.46 |
| 23 | 2.75 | Te 87% | 2.11 | 7.94 | −1.12 | 2.98 |
| 24 | 2.76 | S 33% | 0.94 | 1.34 | 1.70 | 1.33 |
| 25 | 2.87 | Fe 49% | 0.98 | −1.72 | −0.30 | −0.34 |
| 26 | 2.94 | Fe 38% | −0.68 | −0.66 | 1.98 | 0.21 |
| 27 | 2.95 | Fe 54% | 0.33 | 1.30 | 1.84 | 1.16 |
| 28 | 3.00 | Fe 88% | −1.59 | 2.72 | −0.87 | 0.09 |
| 29 | 3.01 | Fe 62% | 2.32 | 0.75 | 2.32 | 1.80 |
| 30 | 3.17 | Fe 39% | 1.28 | −0.99 | 0.12 | 0.13 |
| 31 | 3.42 | Fe 72% | 0.30 | 2.27 | 1.81 | 1.46 |
| 32 | 3.46 | Fe 46% | −0.99 | 0.16 | 1.13 | 0.10 |
| 33 | 3.46 | Fe 76% | 1.02 | 3.76 | 0.06 | 1.61 |
| 34 | 3.47 | Fe 47% | 1.47 | −0.31 | 0.75 | 0.63 |
| 35 | 3.53 | Fe 77% | 2.55 | 0.74 | 2.36 | 1.89 |
| 36 | 3.54 | Fe 74% | 1.20 | 2.36 | −0.20 | 1.12 |
| 37 | 3.75 | Fe 62% | 0.21 | 2.01 | 0.84 | 1.02 |
| 38 | 3.77 | Fe 85% | 0.61 | 3.05 | 0.56 | 1.41 |
| 39 | 3.78 | Fe 67% | 1.78 | 0.16 | 1.18 | 1.04 |
| 40 | 3.82 | Fe 67% | 0.78 | 1.18 | 1.18 | 1.05 |
| 41 | 3.89 | Fe 86% | 0.85 | 2.53 | 0.76 | 1.38 |
| 42 | 3.89 | V 45% | 0.85 | 2.53 | 0.76 | 1.38 |
| 43 | 3.91 | Fe 94% | 2.13 | 0.37 | 1.87 | 1.46 |
| 44 | 3.97 | Fe 45% | 0.77 | 2.84 | 1.51 | 1.71 |
| 45 | 4.04 | Fe 91% | 1.73 | 0.28 | 1.57 | 1.19 |
| 46 | 4.12 | Te 94% | 0.77 | 4.37 | −1.96 | 1.06 |
| 47 | 4.20 | Fe 51% | −0.76 | −0.13 | 0.34 | −0.18 |
| 48 | 4.69 | Fe 68% | 1.07 | 1.13 | 0.13 | 0.78 |
| 49 | 4.79 | Fe 68% | −0.70 | 0.09 | 0.59 | −0.01 |
| 50 | 5.16 | Te 97% | −1.08 | −0.29 | 1.58 | 0.07 |
| 51 | 5.27 | Te 98% | −1.23 | −0.36 | 1.25 | −0.11 |
| 52 | 5.42 | S 77% | 0.35 | 3.41 | 2.84 | 2.20 |
| 53 | 5.57 | Fe 89% | 0.09 | −0.24 | 0.29 | 0.05 |
| 54 | 5.58 | Fe 82% | 0.82 | 1.08 | −0.01 | 0.63 |
| 55 | 5.59 | S 77% | 2.88 | 0.63 | 2.75 | 2.09 |
| 56 | 5.89 | S 80% | 1.70 | 1.06 | 2.74 | 1.83 |
| 57 | 6.06 | S 93% | 2.24 | 2.34 | 1.53 | 2.04 |
| 58 | 6.13 | Fe 92% | 0.98 | 1.32 | −0.27 | 0.68 |
| 59 | 6.48 | S 65% | 2.15 | 1.70 | 1.08 | 1.64 |
| 60 | 6.56 | S 82% | 2.10 | 0.89 | 2.27 | 1.75 |
| 61 | 6.87 | S 95% | 1.74 | 1.79 | 1.18 | 1.57 |
| 62 | 6.99 | S 85% | 1.91 | 1.04 | 1.98 | 1.64 |
| 63 | 7.03 | S 87% | 0.76 | 1.51 | 1.74 | 1.34 |
| 64 | 7.11 | S 87% | 1.52 | 0.86 | 1.79 | 1.39 |
| 65 | 7.17 | S 81% | 0.93 | 1.63 | 1.70 | 1.42 |
| 66 | 7.19 | S 89% | 1.60 | 1.14 | 1.33 | 1.36 |
| 67 | 7.26 | S 74% | 0.98 | 1.87 | 1.40 | 1.42 |
| 68 | 7.27 | S 87% | 1.68 | 1.17 | 1.64 | 1.50 |
| 69 | 7.34 | S 74% | 1.59 | 1.06 | 0.88 | 1.18 |
| 70 | 7.36 | S 75% | 1.84 | 0.91 | 1.60 | 1.45 |
| 71 | 7.38 | S 81% | 1.66 | 1.08 | 1.31 | 1.35 |
| 72 | 7.50 | S 88% | 0.79 | 1.44 | 1.67 | 1.30 |
| 73 | 7.51 | S 87% | 0.87 | 1.35 | 1.68 | 1.30 |
| 74 | 7.55 | S 86% | 1.44 | 0.65 | 1.50 | 1.20 |
| 75 | 7.55 | S 86% | 1.44 | 0.65 | 1.50 | 1.20 |
| 76 | 7.70 | S 88% | 1.26 | 1.21 | 1.34 | 1.27 |
| 77 | 7.82 | S 84% | 1.33 | 0.98 | 1.17 | 1.16 |
| 78 | 7.92 | S 83% | 1.30 | 0.73 | 1.14 | 1.06 |
| 79 | 8.10 | S 82% | 0.99 | 0.97 | 1.21 | 1.05 |
| 80 | 8.21 | S 82% | 1.15 | 0.97 | 0.72 | 0.95 |
| 81 | 8.31 | S 80% | 0.90 | 0.97 | 1.24 | 1.04 |
| 82 | 8.64 | S 71% | 0.54 | 0.69 | 0.78 | 0.67 |
| 83 | 8.67 | S 73% | 0.59 | 0.74 | 0.92 | 0.75 |
| 84 | 8.78 | S 80% | −0.02 | 0.27 | −0.14 | 0.04 |
| 85 | 8.78 | S 79% | −0.10 | 0.18 | −0.26 | −0.06 |
| 86 | 8.84 | S 85% | 0.66 | 0.47 | 0.55 | 0.56 |
| 87 | 8.88 | S 66% | 0.03 | 0.68 | 0.25 | 0.32 |
| 88 | 8.95 | S 70% | 0.02 | 0.84 | 0.46 | 0.44 |
| 89 | 8.99 | S 90% | 0.42 | 1.81 | 0.81 | 1.02 |
| 90 | 9.12 | S 59% | 0.21 | 0.54 | 0.86 | 0.54 |
| 91 | 9.12 | S 58% | 0.21 | 0.54 | 0.86 | 0.54 |
| 92 | 9.17 | S 95% | 0.80 | 0.86 | 0.83 | 0.83 |
| 93 | 9.20 | S 97% | 0.77 | 0.82 | 0.87 | 0.82 |
| 94 | 9.44 | S 71% | 1.33 | 0.39 | 0.43 | 0.72 |
| 95 | 9.46 | S 88% | 0.82 | 1.24 | 0.66 | 0.91 |
| 96 | 9.56 | S 87% | 0.88 | 1.09 | 0.74 | 0.90 |
| 97 | 9.59 | S 84% | 0.93 | 0.88 | 0.75 | 0.85 |
| 98 | 9.63 | S 95% | 0.69 | 1.56 | 0.84 | 1.03 |
| 99 | 9.67 | S 86% | 0.91 | 1.57 | 0.75 | 1.08 |
| 100 | 9.71 | S 85% | 0.86 | 1.18 | 0.63 | 0.89 |
| 101 | 9.83 | S 61% | 1.56 | 1.50 | 0.93 | 1.33 |
| 102 | 9.91 | S 59% | 1.79 | 1.72 | 0.82 | 1.44 |

Over the whole mesh, with the branches numbered by frequency at each wave vector:

| Branch | Range (THz) | Mean γ | Its standard deviation | Heat capacity at 300 K (k) | Mostly |
| --- | --- | --- | --- | --- | --- |
| 1 | 1.97i to 1.62 | 9.00 | 62.17 | 0.779 | Te 98% |
| 2 | 0.33 to 1.93 | 4.87 | 3.43 | 0.998 | Te 93% |
| 3 | 0.37 to 2.00 | 3.71 | 3.03 | 0.997 | Te 91% |
| 4 | 0.46 to 2.14 | 2.38 | 2.19 | 0.996 | Te 88% |
| 5 | 0.57 to 2.31 | 1.06 | 1.68 | 0.995 | Te 81% |
| 6 | 0.83 to 2.40 | 1.01 | 1.81 | 0.994 | Te 70% |
| 7 | 0.88 to 2.46 | −0.03 | 1.59 | 0.992 | Fe 37% |
| 8 | 1.05 to 2.49 | −0.39 | 1.54 | 0.991 | Fe 44% |
| 9 | 1.10 to 2.53 | −0.59 | 1.29 | 0.991 | Fe 41% |
| 10 | 1.20 to 2.56 | −0.17 | 1.35 | 0.990 | Fe 36% |
| 11 | 1.43 to 2.61 | −0.38 | 1.10 | 0.990 | Fe 39% |
| 12 | 1.48 to 2.68 | −0.06 | 1.31 | 0.989 | Fe 43% |
| 13 | 1.54 to 2.72 | 0.11 | 1.32 | 0.988 | Fe 43% |
| 14 | 1.71 to 2.73 | 0.14 | 1.36 | 0.988 | Fe 37% |
| 15 | 1.91 to 2.82 | 0.07 | 1.17 | 0.987 | Fe 44% |
| 16 | 1.98 to 2.85 | −0.20 | 1.14 | 0.986 | Fe 44% |
| 17 | 2.18 to 2.91 | −0.12 | 1.48 | 0.986 | Fe 47% |
| 18 | 2.23 to 2.98 | −0.10 | 1.18 | 0.985 | Fe 47% |
| 19 | 2.27 to 3.07 | 0.01 | 1.07 | 0.985 | Fe 49% |
| 20 | 2.31 to 3.08 | 0.15 | 0.88 | 0.984 | Fe 48% |
| 21 | 2.49 to 3.13 | 0.13 | 0.88 | 0.983 | Fe 49% |
| 22 | 2.53 to 3.17 | 0.39 | 0.72 | 0.983 | Fe 49% |
| 23 | 2.56 to 3.22 | 0.42 | 0.61 | 0.982 | Fe 51% |
| 24 | 2.72 to 3.24 | 0.40 | 0.74 | 0.981 | Fe 50% |
| 25 | 2.77 to 3.30 | 0.38 | 0.53 | 0.980 | Fe 54% |
| 26 | 2.82 to 3.39 | 0.53 | 0.40 | 0.980 | Fe 52% |
| 27 | 2.87 to 3.45 | 0.74 | 0.45 | 0.979 | Fe 49% |
| 28 | 2.93 to 3.52 | 0.87 | 0.51 | 0.978 | Fe 52% |
| 29 | 2.97 to 3.54 | 0.79 | 0.40 | 0.978 | Fe 52% |
| 30 | 3.03 to 3.58 | 0.91 | 0.44 | 0.977 | Fe 46% |
| 31 | 3.09 to 3.63 | 1.01 | 0.33 | 0.976 | Fe 48% |
| 32 | 3.13 to 3.64 | 1.16 | 0.35 | 0.975 | Fe 49% |
| 33 | 3.20 to 3.67 | 1.13 | 0.32 | 0.975 | Fe 53% |
| 34 | 3.32 to 3.74 | 1.11 | 0.40 | 0.974 | Fe 54% |
| 35 | 3.35 to 3.81 | 1.20 | 0.34 | 0.973 | Fe 58% |
| 36 | 3.38 to 3.89 | 1.21 | 0.36 | 0.972 | Fe 59% |
| 37 | 3.53 to 3.92 | 1.18 | 0.32 | 0.971 | Fe 68% |
| 38 | 3.63 to 4.08 | 1.10 | 0.28 | 0.970 | Fe 73% |
| 39 | 3.69 to 4.09 | 1.14 | 0.27 | 0.969 | Fe 67% |
| 40 | 3.74 to 4.19 | 1.12 | 0.35 | 0.968 | Fe 70% |
| 41 | 3.80 to 4.22 | 1.05 | 0.40 | 0.967 | Fe 69% |
| 42 | 3.85 to 4.26 | 0.96 | 0.34 | 0.966 | Fe 68% |
| 43 | 3.90 to 4.29 | 0.93 | 0.42 | 0.965 | Fe 61% |
| 44 | 3.94 to 4.40 | 0.81 | 0.40 | 0.964 | Fe 59% |
| 45 | 3.97 to 4.46 | 0.71 | 0.36 | 0.963 | Fe 66% |
| 46 | 4.04 to 4.49 | 0.83 | 0.38 | 0.962 | Fe 67% |
| 47 | 4.22 to 4.56 | 0.23 | 0.27 | 0.959 | Fe 72% |
| 48 | 4.26 to 4.71 | 0.56 | 0.41 | 0.956 | Fe 81% |
| 49 | 4.59 to 4.86 | 0.20 | 0.29 | 0.953 | Fe 84% |
| 50 | 4.60 to 5.20 | 0.24 | 0.26 | 0.950 | Fe 75% |
| 51 | 4.66 to 5.35 | 0.29 | 0.40 | 0.947 | Fe 72% |
| 52 | 4.75 to 5.47 | 0.40 | 0.48 | 0.945 | Fe 65% |
| 53 | 5.17 to 5.55 | 0.16 | 0.30 | 0.941 | Te 69% |
| 54 | 5.28 to 5.67 | 0.31 | 0.66 | 0.938 | Te 69% |
| 55 | 5.62 to 5.86 | 1.91 | 0.35 | 0.932 | S 76% |
| 56 | 5.75 to 6.02 | 2.05 | 0.20 | 0.929 | S 83% |
| 57 | 5.95 to 6.43 | 1.84 | 0.26 | 0.923 | S 79% |
| 58 | 6.05 to 6.49 | 1.85 | 0.19 | 0.919 | S 85% |
| 59 | 6.36 to 6.68 | 1.72 | 0.10 | 0.914 | S 80% |
| 60 | 6.56 to 6.78 | 1.80 | 0.11 | 0.910 | S 86% |
| 61 | 6.72 to 6.99 | 1.52 | 0.09 | 0.905 | S 89% |
| 62 | 6.86 to 7.07 | 1.54 | 0.12 | 0.902 | S 86% |
| 63 | 6.94 to 7.25 | 1.46 | 0.11 | 0.899 | S 86% |
| 64 | 7.08 to 7.45 | 1.50 | 0.16 | 0.896 | S 86% |
| 65 | 7.16 to 7.49 | 1.39 | 0.11 | 0.893 | S 88% |
| 66 | 7.20 to 7.55 | 1.32 | 0.17 | 0.891 | S 88% |
| 67 | 7.25 to 7.67 | 1.31 | 0.10 | 0.888 | S 86% |
| 68 | 7.27 to 7.74 | 1.30 | 0.13 | 0.886 | S 86% |
| 69 | 7.33 to 7.93 | 1.28 | 0.07 | 0.884 | S 86% |
| 70 | 7.39 to 8.04 | 1.27 | 0.10 | 0.881 | S 86% |
| 71 | 7.41 to 8.13 | 1.16 | 0.12 | 0.878 | S 85% |
| 72 | 7.52 to 8.17 | 1.14 | 0.14 | 0.876 | S 84% |
| 73 | 7.53 to 8.21 | 1.10 | 0.20 | 0.874 | S 84% |
| 74 | 7.57 to 8.25 | 1.04 | 0.18 | 0.873 | S 84% |
| 75 | 7.58 to 8.33 | 0.99 | 0.20 | 0.871 | S 84% |
| 76 | 7.70 to 8.38 | 0.96 | 0.20 | 0.869 | S 84% |
| 77 | 7.82 to 8.43 | 0.89 | 0.16 | 0.867 | S 84% |
| 78 | 7.93 to 8.49 | 0.89 | 0.16 | 0.865 | S 84% |
| 79 | 8.07 to 8.61 | 0.80 | 0.15 | 0.863 | S 84% |
| 80 | 8.18 to 8.63 | 0.85 | 0.12 | 0.861 | S 84% |
| 81 | 8.24 to 8.80 | 0.83 | 0.14 | 0.859 | S 83% |
| 82 | 8.39 to 8.82 | 0.75 | 0.14 | 0.856 | S 82% |
| 83 | 8.42 to 8.93 | 0.73 | 0.13 | 0.855 | S 83% |
| 84 | 8.48 to 8.96 | 0.65 | 0.17 | 0.853 | S 84% |
| 85 | 8.52 to 9.08 | 0.68 | 0.23 | 0.852 | S 85% |
| 86 | 8.59 to 9.09 | 0.75 | 0.13 | 0.851 | S 86% |
| 87 | 8.63 to 9.12 | 0.70 | 0.16 | 0.849 | S 84% |
| 88 | 8.65 to 9.14 | 0.73 | 0.13 | 0.848 | S 85% |
| 89 | 8.71 to 9.22 | 0.73 | 0.11 | 0.845 | S 85% |
| 90 | 8.80 to 9.31 | 0.72 | 0.07 | 0.843 | S 83% |
| 91 | 8.86 to 9.53 | 0.80 | 0.11 | 0.841 | S 85% |
| 92 | 8.90 to 9.57 | 0.90 | 0.10 | 0.839 | S 89% |
| 93 | 8.93 to 9.59 | 0.91 | 0.10 | 0.838 | S 90% |
| 94 | 8.94 to 9.62 | 0.96 | 0.09 | 0.835 | S 89% |
| 95 | 8.98 to 9.65 | 1.02 | 0.07 | 0.833 | S 89% |
| 96 | 9.00 to 9.67 | 1.00 | 0.06 | 0.832 | S 89% |
| 97 | 9.06 to 9.70 | 1.02 | 0.06 | 0.830 | S 90% |
| 98 | 9.11 to 9.71 | 0.99 | 0.05 | 0.829 | S 91% |
| 99 | 9.47 to 9.77 | 0.81 | 0.21 | 0.825 | S 79% |
| 100 | 9.50 to 9.84 | 0.82 | 0.18 | 0.823 | S 76% |
| 101 | 9.63 to 10.00 | 0.92 | 0.12 | 0.817 | S 66% |
| 102 | 9.64 to 10.10 | 0.92 | 0.15 | 0.814 | S 66% |

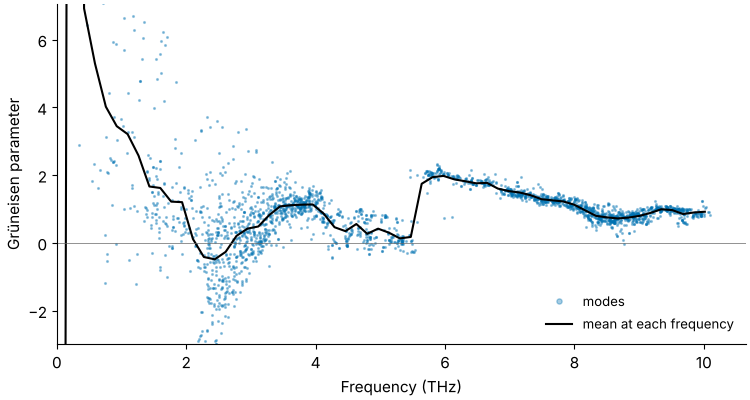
The volume Grüneisen parameters of 2,500 modes of S604 picked at random from the mesh, of which 28 lie outside the plot. A positive one softens as the crystal swells. Modes with a negative one hold 12.8% of the heat capacity at 300 K.

#### Expansion to first order

Warming at a fixed cell builds up a thermal pressure, positive in compression, whose slope with temperature is Σ c·γᵢ/V over the modes, where c is a mode's heat capacity. Letting the cell yield turns that into α = S·Σ c·γ/V. At 300 K, Cv = 2.7678 k per atom and V = 17.821 Å³ per atom, so Cv/V = 2.1444 MPa/K.

| Direction | γ, weighted by heat capacity | Thermal pressure's slope (MPa/K) | α (10⁻⁶/K) |
| --- | --- | --- | --- |
| xx | 1.103 | 2.364 | 21.57 |
| yy | 0.977 | 2.094 | 11.51 |
| zz | 0.821 | 1.762 | 7.78 |
| yz | 0.011 | 0.023 | 3.60 |
| xz | −0.004 | −0.008 | −1.97 |
| xy | −0.008 | −0.017 | −0.61 |

The first three add up to a volume coefficient of 40.9×10⁻⁶/K, and the shears are engineering strains. The tensor's principal values are 7.0, 12.2, 21.7×10⁻⁶/K. Zero-point motion alone swells the static cell by 0.56% in volume. The heat capacity at constant pressure adds T·V·α·C·α, which is 0.0344 k per atom at 300 K.

| T (K) | γ = αBV/Cv | α along a (10⁻⁶/K) | along b | along c | α volume | Volume over the static one (%) | Cp (J/(K mol of atoms)) |
| --- | --- | --- | --- | --- | --- | --- | --- |
| 30 | 1.811 | 8.91 | 1.16 | 0.37 | 10.03 | 0.572 | 3.072 |
| 40 | 1.357 | 10.37 | 1.86 | 0.50 | 12.35 | 0.583 | 5.050 |
| 50 | 1.176 | 11.41 | 2.76 | 0.93 | 14.75 | 0.596 | 6.957 |
| 75 | 1.038 | 13.69 | 5.03 | 2.50 | 20.90 | 0.641 | 11.181 |
| 100 | 1.006 | 15.75 | 6.88 | 4.02 | 26.35 | 0.700 | 14.551 |
| 125 | 0.996 | 17.39 | 8.25 | 5.20 | 30.54 | 0.772 | 17.068 |
| 150 | 0.991 | 18.61 | 9.23 | 6.05 | 33.60 | 0.852 | 18.894 |
| 200 | 0.987 | 20.17 | 10.45 | 7.12 | 37.45 | 1.031 | 21.198 |
| 250 | 0.985 | 21.04 | 11.11 | 7.70 | 39.58 | 1.224 | 22.500 |
| 300 | 0.984 | 21.57 | 11.51 | 8.05 | 40.85 | 1.425 | 23.299 |
| 350 | 0.983 | 21.91 | 11.76 | 8.27 | 41.66 | 1.632 | 23.830 |
| 400 | 0.983 | 22.13 | 11.93 | 8.42 | 42.21 | 1.841 | 24.204 |
| 450 | 0.983 | 22.29 | 12.05 | 8.52 | 42.59 | 2.053 | 24.484 |
| 500 | 0.983 | 22.41 | 12.13 | 8.60 | 42.87 | 2.267 | 24.703 |
| 600 | 0.982 | 22.56 | 12.25 | 8.70 | 43.23 | 2.698 | 25.031 |
| 700 | 0.982 | 22.65 | 12.31 | 8.76 | 43.46 | 3.131 | 25.275 |
| 800 | 0.982 | 22.72 | 12.36 | 8.80 | 43.60 | 3.567 | 25.474 |
| 900 | 0.982 | 22.76 | 12.39 | 8.83 | 43.71 | 4.003 | 25.645 |
| 1000 | 0.982 | 22.79 | 12.41 | 8.85 | 43.78 | 4.441 | 25.800 |

Under 30 K the mesh is too coarse for the few modes that count.

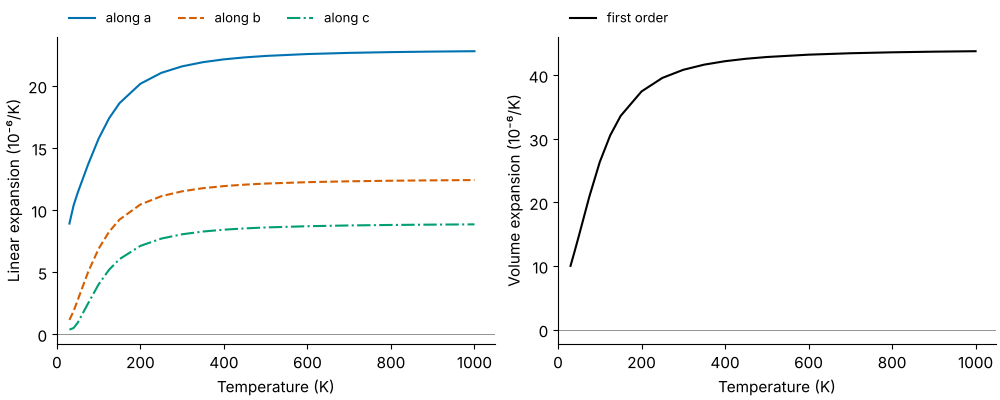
The coefficients of thermal expansion of S604, along the conventional cell's axes to first order (left) and of its volume (right).

#### The quasi-harmonic approximation over volume

At each of these volumes the cell's shape and the atoms were relaxed in the static potential, and the phonons were calculated again. Energies are in meV per atom, the static one being measured from the static minimum.

| Change (%) | Volume (Å³/atom) | Static energy | Static pressure (GPa) | Lowest mode (THz) | Mean (THz) | Phonons' free energy at 0 K | 300 K | 600 K | 900 K | In the fit |
| --- | --- | --- | --- | --- | --- | --- | --- | --- | --- | --- |
| −3.5 | 17.197 | 3.61 | 1.852 | 1.69i | 5.715 | 35.46 | −15.79 | −143.90 | −311.44 | no |
| −2.0 | 17.464 | 1.18 | 1.069 | 1.82i | 5.618 | 34.86 | −17.21 | −146.52 | −315.28 | no |
| −1.0 | 17.643 | 0.29 | 0.527 | 1.89i | 5.590 | 34.69 | −17.36 | −146.78 | −315.66 | no |
| 0.0 | 17.821 | 0.00 | 0.000 | 1.96i | 5.535 | 34.35 | −18.27 | −148.48 | −318.16 | no |
| 1.0 | 17.999 | 0.28 | −0.504 | 1.97i | 5.483 | 34.02 | −19.05 | −149.95 | −320.33 | no |
| 2.0 | 18.177 | 1.11 | −0.982 | 1.98i | 5.438 | 33.75 | −19.59 | −150.98 | −321.90 | no |
| 3.5 | 18.445 | 3.31 | −1.646 | 1.97i | 5.378 | 33.37 | −20.28 | −152.32 | −323.93 | no |
| 5.0 | 18.712 | 6.56 | −2.229 | 1.94i | 5.317 | 32.99 | −21.22 | −154.09 | −326.55 | no |
| 7.0 | 19.068 | 12.22 | −2.819 | 1.83i | 5.250 | 32.58 | −22.27 | −156.06 | −329.44 | no |
| 9.5 | 19.514 | 20.44 | −3.044 | 1.40i | 5.215 | 32.36 | −23.11 | −157.68 | −331.86 | no |

Modes that are imaginary or under 0.1 THz are left out of the sums, and take their entropy with them. So the fit uses the longest run of volumes round the static one in which a real lowest mode keeps a third of its frequency, the share that is left out changes by under 0.05%, the cell relaxed, and the results lie on smooth curves.

Fewer than five volumes remain, or the least free energy lies outside them even at 0 K, so this route gives no value.

#### Error bars

The first-order calculation was repeated with a supercell of 1088 atoms, a mesh of 14×8×2 and strains of ±1.0%. Its lowest mode is 1.53i THz. At 300 K the two runs give the following.

| Run | α along a (10⁻⁶/K) | along b | along c | α volume | γ = αBV/Cv | Static B (GPa) | Cp (J/(K mol of atoms)) | Entropy (J/(K mol of atoms)) |
| --- | --- | --- | --- | --- | --- | --- | --- | --- |
| Main | 21.57 | 11.51 | 8.05 | 40.85 | 0.98 | 51.64 | 23.30 | 32.74 |
| Repeated | 8.89 | 9.64 | 9.75 | 28.67 | 0.69 | 51.63 | 23.15 | 32.72 |

| Value | Source | Arithmetic | Change |
| --- | --- | --- | --- |
| Volume expansion, first order (10⁻⁶/K) | supercell, mesh and strain | 28.67 − 40.85 | −12.18 |
| Grüneisen parameter, αBV/Cv | supercell, mesh and strain | 0.69 − 0.98 | −0.29 |
| Cp (J/(K mol of atoms)) | supercell, mesh and strain | 23.15 − 23.30 | −0.15 |
| Cp (J/(K mol of atoms)) | the expansion's bar | 2 × 12.18/40.85 × 0.29, which is Cp − Cv | 0.17 |
| Vibrational entropy (J/(K mol of atoms)) | supercell, mesh and strain | 32.72 − 32.74 | −0.02 |
| Static bulk modulus (GPa) | supercell, mesh and strain | 51.63 − 51.64 | −0.01 |

A value's bar is the root of the sum of the squares of its changes, and at least one in the last place that is printed.

### The polymorph's values

| At 300 K | Value | Error bar | The bar covers |
| --- | --- | --- | --- |
| Volume expansion, first order (10⁻⁶/K) | 40.9 | ±12.2 | supercell, mesh and strain |
| Grüneisen parameter, αBV/Cv | 0.98 | ±0.29 | supercell, mesh and strain |
| Cp (J/(K mol of atoms)) | 23.30 | ±0.23 | supercell, mesh and strain; the expansion's bar |
| Vibrational entropy (J/(K mol of atoms)) | 32.74 | ±0.02 | supercell, mesh and strain |
| Static bulk modulus (GPa) | 51.6 | ±0.1 | supercell, mesh and strain |
| Cp (J/(g K)) | 0.444 | ±0.004 | supercell, mesh and strain; the expansion's bar |
| Debye temperature of the hot limit, from the mean square frequency (K) | 383 | not calculated | nothing |

The linear expansion of S604 at 300 K, to first order and in 10⁻⁶/K, is:

| Run | Along a | Along b | Along c | Least principal value | Middle | Greatest |
| --- | --- | --- | --- | --- | --- | --- |
| Main | 21.6 | 11.5 | 8.0 | 7.0 | 12.2 | 21.7 |
| Repeated with other settings | 8.9 | 9.6 | 9.8 | 7.1 | 9.1 | 12.5 |

As a test, six supercells were drawn from the harmonic phonons' own distribution of displacements, with zero-point motion. This is the rms force that the harmonic constants miss in them, as a share of the whole, at the first of 100, 300 and 600 K where it passes 40%. The test's supercell is smaller than the phonons', and has harmonic constants of its own. A large share need not shift an element's mean frequency much.

| T (K) | All atoms of S604 | S | V | Fe | Te |
| --- | --- | --- | --- | --- | --- |
| 600 | 47% | 38% | 44% | 47% | 71% |

No bar covers anharmonicity beyond the quasi-harmonic level or the functional's error. The two runs' linear values differ by over half of their range, so the anisotropy isn't resolved. For S604 the route over volume gave too little to compare with, so the expansion's bar lacks the two theories' difference, which may be its largest part. With the force constants interpolated between the supercell's own wave vectors, S604 has imaginary modes down to 2.02i THz, which are left out of any sum that meets them. At q = (1/5, −4/15, −4/15) in the conventional cell's reciprocal axes, interpolation gives 2.02i THz, and a supercell that holds that wave vector gives 2.01i THz. So the structure may distort when cold, and values that hang on the lowest modes are unsure. The potential has no spins, so magnetic order, its heat capacity and its coupling to the lattice are left out. In S604 47% of the rms force at 600 K isn't harmonic, so its values at that temperature and above are rough. No separate long-range electric term is added to the phonons, so the splitting of longitudinal from transverse optical modes is missing at Γ and rough near it. Values above room temperature assume that the phase survives. The electrons' heat capacity is left out.

Relaxed in the learned potential, S604 has the same structure as S693 and S651, with no atom over 0.01 Å from its counterpart. So these values are that one structure's, and can't tell those polymorphs apart.

## Thermal conductivity of the lattice of polymorph S604

The phonons here are calculated in the learned interatomic potential that was used for the structure search.

Phonons carry heat in two ways. Each mode travels as a particle until it is scattered, which gives κ = Σ c·v·v·τ/V from its heat capacity c, group velocity v and lifetime τ. Where branches lie closer together than their widths, heat also passes between them like a wave. That second part, the coherence, comes from the terms of the Green–Kubo formula that join two different branches at one wave vector, each weighted by a Lorentzian of their difference in frequency with the sum of their widths. It is negligible in simple crystals, but its share grows with temperature, and it can dominate in large or soft cells. Both need the modes' widths, and so the cubic part of the energy.

### Polymorph S604

The structure (34 atoms in the primitive cell) is at rest in the potential, and its harmonic constants come from a supercell of 2448 atoms.

#### How anharmonic it is

Six supercells were drawn at each temperature from the harmonic phonons' own distribution of displacements, with zero-point motion and without modes under 0.3 THz. The measure is the rms of the force that the harmonic constants miss, over the rms of the whole force. The test's supercell is smaller than the phonons', and has harmonic constants of its own. Perturbation theory is taken here to be rough where that passes 0.4.

| T (K) | All atoms | S | V | Fe | Te |
| --- | --- | --- | --- | --- | --- |
| 100 | 0.210 | 0.181 | 0.229 | 0.243 | 0.315 |
| 300 | 0.312 | 0.280 | 0.322 | 0.349 | 0.393 |
| 600 | 0.467 | 0.378 | 0.440 | 0.469 | 0.713 |

#### Third-order force constants

Each atom of the primitive cell was moved by ±0.03 Å along each axis, together with each atom within 5.77 Å of it, in a supercell of 272 atoms. That took 56,952 supercells. From the force F on a third atom, Φ = −[F(+,+) − F(+,−) − F(−,+) + F(−,−)]/(4h²), where h is the step. The constants were kept for the 37,486 ordered sets of three atoms, the first in the primitive cell, that all lie within that range of one another. They should not depend on the order of the three, and averaging over the orders changed them by 2.27%. They should also sum to zero over any one atom, since moving the whole crystal costs nothing. The cut-off breaks that rule slightly, and restoring it changed them by 2.50%.

#### Widths

A mode decays into two others, or merges with one, at a rate given by the golden rule, and its width is that rate over 2π. The sum runs over a mesh of 252 wave vectors, of which 127 are distinct, with tetrahedra for the conservation of energy. Natural isotopes add a width that doesn't depend on temperature. Widths here are full widths in THz, and a lifetime is τ = 1/(2π × width). These are the optical modes at Γ. The rule fails for a mode that is wider than its frequency, and overstates the isotopes' width in a flat branch. No separate long-range electric term is added to the phonons, so the splitting of longitudinal from transverse optical modes is missing at Γ and rough near it.

| Mode | THz | Width at 100 K | 300 K | 600 K | From isotopes | Lifetime at 300 K (ps) |
| --- | --- | --- | --- | --- | --- | --- |
| 4 | 0.20 | 0.0025 | 0.0078 | 0.0156 | 0.0000 | 20.5 |
| 5 | 0.45 | 0.0049 | 0.0154 | 0.0309 | 0.0000 | 10.4 |
| 6 | 0.76 | 0.0135 | 0.0498 | 0.1023 | 0.0000 | 3.19 |
| 7 | 0.77 | 0.0079 | 0.0337 | 0.0704 | 0.0000 | 4.72 |
| 8 | 1.07 | 0.0715 | 0.2150 | 0.4301 | 0.0003 | 0.739 |
| 9 | 1.15 | 0.0473 | 0.1468 | 0.2946 | 0.0002 | 1.08 |
| 10 | 1.28 | 0.0071 | 0.0243 | 0.0495 | 0.0001 | 6.53 |
| 11 | 1.46 | 0.2329 | 0.6943 | 1.3877 | 0.0008 | 0.229 |
| 12 | 1.51 | 0.0200 | 0.0851 | 0.1773 | 0.0000 | 1.87 |
| 13 | 1.51 | 0.0181 | 0.0809 | 0.1696 | 0.0000 | 1.97 |
| 14 | 1.74 | 0.0068 | 0.0238 | 0.0486 | 0.0000 | 6.67 |
| 15 | 1.80 | 0.2286 | 0.6797 | 1.3583 | 0.0007 | 0.234 |
| 16 | 1.97 | 0.0517 | 0.1558 | 0.3119 | 0.0003 | 1.02 |
| 17 | 2.18 | 0.0287 | 0.1151 | 0.2375 | 0.0001 | 1.38 |
| 18 | 2.25 | 0.0177 | 0.0780 | 0.1626 | 0.0002 | 2.04 |
| 19 | 2.27 | 0.0184 | 0.0892 | 0.1888 | 0.0001 | 1.78 |
| 20 | 2.31 | 0.0164 | 0.0813 | 0.1725 | 0.0001 | 1.95 |
| 21 | 2.53 | 0.0268 | 0.1028 | 0.2118 | 0.0002 | 1.55 |
| 22 | 2.64 | 0.0173 | 0.0804 | 0.1687 | 0.0003 | 1.97 |
| 23 | 2.75 | 0.0897 | 0.2755 | 0.5527 | 0.0021 | 0.573 |
| 24 | 2.76 | 0.0142 | 0.0484 | 0.0984 | 0.0003 | 3.27 |
| 25 | 2.87 | 0.0172 | 0.0818 | 0.1724 | 0.0002 | 1.94 |
| 26 | 2.94 | 0.0210 | 0.0898 | 0.1872 | 0.0002 | 1.77 |
| 27 | 2.95 | 0.0247 | 0.1218 | 0.2577 | 0.0002 | 1.30 |
| 28 | 3.00 | 0.0294 | 0.1332 | 0.2789 | 0.0004 | 1.19 |
| 29 | 3.01 | 0.0256 | 0.1309 | 0.2779 | 0.0002 | 1.21 |
| 30 | 3.17 | 0.0216 | 0.1028 | 0.2168 | 0.0003 | 1.54 |
| 31 | 3.42 | 0.0374 | 0.1675 | 0.3497 | 0.0004 | 0.948 |
| 32 | 3.46 | 0.0333 | 0.1393 | 0.2889 | 0.0004 | 1.14 |
| 33 | 3.46 | 0.0382 | 0.1683 | 0.3507 | 0.0004 | 0.943 |
| 34 | 3.47 | 0.0242 | 0.1055 | 0.2198 | 0.0003 | 1.50 |
| 35 | 3.53 | 0.0390 | 0.1755 | 0.3668 | 0.0005 | 0.905 |
| 36 | 3.54 | 0.0322 | 0.1374 | 0.2855 | 0.0011 | 1.15 |
| 37 | 3.75 | 0.0289 | 0.1186 | 0.2454 | 0.0005 | 1.34 |
| 38 | 3.77 | 0.0367 | 0.1586 | 0.3300 | 0.0009 | 0.998 |
| 39 | 3.78 | 0.0292 | 0.1258 | 0.2618 | 0.0008 | 1.26 |
| 40 | 3.82 | 0.0358 | 0.1472 | 0.3045 | 0.0006 | 1.08 |
| 41 | 3.89 | 0.0301 | 0.1236 | 0.2559 | 0.0007 | 1.28 |
| 42 | 3.89 | 0.0403 | 0.1681 | 0.3485 | 0.0006 | 0.943 |
| 43 | 3.91 | 0.0547 | 0.2262 | 0.4683 | 0.0011 | 0.700 |
| 44 | 3.97 | 0.0429 | 0.1781 | 0.3688 | 0.0007 | 0.890 |
| 45 | 4.04 | 0.0358 | 0.1488 | 0.3082 | 0.0007 | 1.06 |
| 46 | 4.12 | 0.0784 | 0.2285 | 0.4561 | 0.0003 | 0.696 |
| 47 | 4.20 | 0.0480 | 0.1883 | 0.3881 | 0.0005 | 0.843 |
| 48 | 4.69 | 0.0668 | 0.2337 | 0.4761 | 0.0028 | 0.673 |
| 49 | 4.79 | 0.0865 | 0.3176 | 0.6509 | 0.0010 | 0.500 |
| 50 | 5.16 | 0.0229 | 0.0676 | 0.1352 | 0.0173 | 1.87 |
| 51 | 5.27 | 0.0138 | 0.0402 | 0.0803 | 0.0094 | 3.21 |
| 52 | 5.42 | 0.1506 | 0.5420 | 1.1094 | 0.0013 | 0.293 |
| 53 | 5.57 | 0.1330 | 0.3926 | 0.7859 | 0.0002 | 0.405 |
| 54 | 5.58 | 0.1045 | 0.3227 | 0.6496 | 0.0002 | 0.493 |
| 55 | 5.59 | 0.1623 | 0.5992 | 1.2293 | 0.0011 | 0.265 |
| 56 | 5.89 | 0.2398 | 0.7845 | 1.5911 | 0.0050 | 0.202 |
| 57 | 6.06 | 0.1969 | 0.5888 | 1.1811 | 0.0015 | 0.270 |
| 58 | 6.13 | 0.1413 | 0.4102 | 0.8199 | 0.0005 | 0.388 |
| 59 | 6.48 | 0.1584 | 0.5231 | 1.0610 | 0.0007 | 0.304 |
| 60 | 6.56 | 0.2118 | 0.6456 | 1.2985 | 0.0034 | 0.245 |
| 61 | 6.87 | 0.2423 | 0.6555 | 1.2989 | 0.0062 | 0.241 |
| 62 | 6.99 | 0.1974 | 0.5608 | 1.1184 | 0.0023 | 0.283 |
| 63 | 7.03 | 0.2525 | 0.6601 | 1.3019 | 0.0048 | 0.239 |
| 64 | 7.11 | 0.2321 | 0.6060 | 1.1950 | 0.0030 | 0.261 |
| 65 | 7.17 | 0.2667 | 0.6892 | 1.3573 | 0.0056 | 0.229 |
| 66 | 7.19 | 0.2351 | 0.6206 | 1.2260 | 0.0066 | 0.254 |
| 67 | 7.26 | 0.2012 | 0.5189 | 1.0216 | 0.0041 | 0.304 |
| 68 | 7.27 | 0.2133 | 0.5627 | 1.1113 | 0.0058 | 0.280 |
| 69 | 7.34 | 0.1120 | 0.2977 | 0.5884 | 0.0019 | 0.531 |
| 70 | 7.36 | 0.1963 | 0.5062 | 0.9964 | 0.0018 | 0.313 |
| 71 | 7.38 | 0.1099 | 0.3063 | 0.6093 | 0.0030 | 0.514 |
| 72 | 7.50 | 0.1816 | 0.4625 | 0.9094 | 0.0041 | 0.341 |
| 73 | 7.51 | 0.2015 | 0.5124 | 1.0073 | 0.0041 | 0.308 |
| 74 | 7.55 | 0.1475 | 0.3840 | 0.7573 | 0.0046 | 0.410 |
| 75 | 7.55 | 0.1658 | 0.4305 | 0.8487 | 0.0034 | 0.367 |
| 76 | 7.70 | 0.1437 | 0.3649 | 0.7172 | 0.0051 | 0.430 |
| 77 | 7.82 | 0.0691 | 0.1884 | 0.3736 | 0.0029 | 0.832 |
| 78 | 7.92 | 0.0595 | 0.1582 | 0.3127 | 0.0026 | 0.990 |
| 79 | 8.10 | 0.0745 | 0.1904 | 0.3742 | 0.0065 | 0.809 |
| 80 | 8.21 | 0.1110 | 0.2786 | 0.5463 | 0.0042 | 0.563 |
| 81 | 8.31 | 0.0874 | 0.2187 | 0.4287 | 0.0069 | 0.705 |
| 82 | 8.64 | 0.0359 | 0.0909 | 0.1785 | 0.0077 | 1.61 |
| 83 | 8.67 | 0.0505 | 0.1271 | 0.2492 | 0.0058 | 1.20 |
| 84 | 8.78 | 0.0451 | 0.1124 | 0.2202 | 0.0091 | 1.31 |
| 85 | 8.78 | 0.0237 | 0.0608 | 0.1194 | 0.0085 | 2.30 |
| 86 | 8.84 | 0.1908 | 0.4600 | 0.8970 | 0.0034 | 0.343 |
| 87 | 8.88 | 0.0761 | 0.1872 | 0.3659 | 0.0083 | 0.814 |
| 88 | 8.95 | 0.0391 | 0.0986 | 0.1934 | 0.0067 | 1.51 |
| 89 | 8.99 | 0.4081 | 0.9672 | 1.8818 | 0.0043 | 0.164 |
| 90 | 9.12 | 0.0256 | 0.0652 | 0.1279 | 0.0048 | 2.27 |
| 91 | 9.12 | 0.0254 | 0.0645 | 0.1265 | 0.0046 | 2.30 |
| 92 | 9.17 | 0.0911 | 0.2230 | 0.4354 | 0.0044 | 0.700 |
| 93 | 9.20 | 0.1097 | 0.2647 | 0.5161 | 0.0024 | 0.596 |
| 94 | 9.44 | 0.1068 | 0.2555 | 0.4975 | 0.0052 | 0.610 |
| 95 | 9.46 | 0.1569 | 0.3697 | 0.7185 | 0.0079 | 0.421 |
| 96 | 9.56 | 0.1377 | 0.3250 | 0.6316 | 0.0105 | 0.474 |
| 97 | 9.59 | 0.1214 | 0.2880 | 0.5601 | 0.0119 | 0.531 |
| 98 | 9.63 | 0.1701 | 0.3980 | 0.7726 | 0.0057 | 0.394 |
| 99 | 9.67 | 0.2128 | 0.4999 | 0.9709 | 0.0053 | 0.315 |
| 100 | 9.71 | 0.2529 | 0.5894 | 1.1436 | 0.0026 | 0.269 |
| 101 | 9.83 | 0.2320 | 0.5551 | 1.0803 | 0.0120 | 0.281 |
| 102 | 9.91 | 0.2880 | 0.6908 | 1.3445 | 0.0118 | 0.227 |

Over the whole mesh at 300 K, with the branches numbered by frequency and the means weighted by heat capacity:

| Branch | Mean THz | Heat capacity (kJ/(m³ K)) | Mean speed (km/s) | Mean width (THz) | Particle conductivity (mW/(m K)) |
| --- | --- | --- | --- | --- | --- |
| 1 | 0.90 | 16.2 | 2.513 | 0.3825 | 52.9 |
| 2 | 1.00 | 22.6 | 1.266 | 0.3991 | 38.0 |
| 3 | 1.15 | 22.6 | 1.423 | 0.4351 | 42.7 |
| 4 | 1.37 | 22.7 | 1.784 | 0.3486 | 45.7 |
| 5 | 1.56 | 22.7 | 1.465 | 0.2456 | 77.2 |
| 6 | 1.70 | 22.6 | 1.159 | 0.2721 | 16.9 |
| 7 | 1.89 | 22.6 | 1.421 | 0.1618 | 56.0 |
| 8 | 1.99 | 22.6 | 1.295 | 0.1331 | 51.7 |
| 9 | 2.05 | 22.6 | 1.291 | 0.0968 | 53.8 |
| 10 | 2.11 | 22.6 | 1.244 | 0.1467 | 27.9 |
| 11 | 2.18 | 22.6 | 1.020 | 0.1392 | 31.3 |
| 12 | 2.26 | 22.5 | 0.762 | 0.1024 | 12.5 |
| 13 | 2.32 | 22.5 | 1.230 | 0.1142 | 23.6 |
| 14 | 2.39 | 22.5 | 0.932 | 0.1496 | 13.6 |
| 15 | 2.47 | 22.5 | 0.822 | 0.1202 | 15.1 |
| 16 | 2.54 | 22.5 | 0.753 | 0.1156 | 9.4 |
| 17 | 2.59 | 22.5 | 0.652 | 0.1177 | 6.0 |
| 18 | 2.64 | 22.4 | 0.691 | 0.1341 | 5.7 |
| 19 | 2.70 | 22.4 | 0.635 | 0.1234 | 5.1 |
| 20 | 2.74 | 22.4 | 0.642 | 0.1052 | 6.4 |
| 21 | 2.81 | 22.4 | 0.654 | 0.1137 | 6.7 |
| 22 | 2.87 | 22.4 | 1.580 | 0.1198 | 67.0 |
| 23 | 2.93 | 22.4 | 0.705 | 0.1111 | 9.1 |
| 24 | 3.00 | 22.4 | 0.553 | 0.1093 | 4.1 |
| 25 | 3.06 | 22.3 | 0.589 | 0.1112 | 5.5 |
| 26 | 3.11 | 22.3 | 0.557 | 0.1173 | 4.8 |
| 27 | 3.16 | 22.3 | 0.642 | 0.1208 | 6.1 |
| 28 | 3.21 | 22.3 | 0.713 | 0.1191 | 7.5 |
| 29 | 3.27 | 22.3 | 0.716 | 0.1222 | 9.3 |
| 30 | 3.32 | 22.3 | 0.476 | 0.1199 | 3.3 |
| 31 | 3.37 | 22.2 | 1.138 | 0.1352 | 24.9 |
| 32 | 3.42 | 22.2 | 0.812 | 0.1347 | 8.9 |
| 33 | 3.47 | 22.2 | 0.690 | 0.1382 | 6.9 |
| 34 | 3.54 | 22.2 | 0.594 | 0.1304 | 8.9 |
| 35 | 3.59 | 22.2 | 0.341 | 0.1368 | 1.5 |
| 36 | 3.64 | 22.2 | 0.643 | 0.1493 | 6.7 |
| 37 | 3.71 | 22.1 | 0.630 | 0.1571 | 8.2 |
| 38 | 3.78 | 22.1 | 0.548 | 0.1598 | 6.1 |
| 39 | 3.83 | 22.1 | 0.631 | 0.1504 | 7.9 |
| 40 | 3.88 | 22.1 | 0.389 | 0.1531 | 2.3 |
| 41 | 3.95 | 22.0 | 0.480 | 0.1598 | 3.5 |
| 42 | 4.01 | 22.0 | 0.613 | 0.1566 | 5.2 |
| 43 | 4.07 | 22.0 | 0.448 | 0.1616 | 2.4 |
| 44 | 4.14 | 22.0 | 0.505 | 0.1620 | 2.6 |
| 45 | 4.22 | 21.9 | 0.576 | 0.1831 | 2.5 |
| 46 | 4.28 | 21.9 | 0.501 | 0.1974 | 2.0 |
| 47 | 4.46 | 21.8 | 0.493 | 0.2368 | 2.4 |
| 48 | 4.59 | 21.8 | 0.327 | 0.2503 | 0.8 |
| 49 | 4.75 | 21.7 | 0.390 | 0.2705 | 1.0 |
| 50 | 4.90 | 21.7 | 0.674 | 0.2429 | 3.5 |
| 51 | 5.06 | 21.6 | 0.814 | 0.2129 | 4.2 |
| 52 | 5.16 | 21.5 | 0.982 | 0.2411 | 6.4 |
| 53 | 5.34 | 21.4 | 0.380 | 0.1466 | 1.8 |
| 54 | 5.48 | 21.4 | 0.404 | 0.1762 | 1.9 |
| 55 | 5.75 | 21.2 | 0.398 | 0.7034 | 0.6 |
| 56 | 5.88 | 21.2 | 0.319 | 0.7148 | 0.3 |
| 57 | 6.14 | 21.0 | 0.866 | 0.6573 | 1.9 |
| 58 | 6.31 | 20.9 | 0.547 | 0.6816 | 0.7 |
| 59 | 6.54 | 20.8 | 0.502 | 0.6118 | 1.1 |
| 60 | 6.66 | 20.7 | 0.395 | 0.6225 | 0.6 |
| 61 | 6.88 | 20.6 | 0.294 | 0.6447 | 0.2 |
| 62 | 6.99 | 20.6 | 0.374 | 0.5847 | 0.5 |
| 63 | 7.11 | 20.5 | 0.347 | 0.5414 | 0.4 |
| 64 | 7.22 | 20.4 | 0.422 | 0.5195 | 0.5 |
| 65 | 7.32 | 20.4 | 0.630 | 0.5185 | 1.4 |
| 66 | 7.40 | 20.3 | 0.392 | 0.4745 | 0.5 |
| 67 | 7.49 | 20.2 | 0.452 | 0.4454 | 0.6 |
| 68 | 7.57 | 20.2 | 0.512 | 0.4133 | 0.8 |
| 69 | 7.67 | 20.1 | 0.549 | 0.3715 | 1.2 |
| 70 | 7.76 | 20.1 | 0.585 | 0.3126 | 1.6 |
| 71 | 7.85 | 20.0 | 0.599 | 0.2722 | 1.7 |
| 72 | 7.92 | 20.0 | 0.512 | 0.2564 | 1.5 |
| 73 | 7.98 | 19.9 | 0.639 | 0.2397 | 2.3 |
| 74 | 8.05 | 19.9 | 0.528 | 0.2074 | 1.8 |
| 75 | 8.11 | 19.8 | 0.600 | 0.2236 | 2.2 |
| 76 | 8.17 | 19.8 | 0.628 | 0.2063 | 2.9 |
| 77 | 8.24 | 19.8 | 0.492 | 0.1894 | 2.0 |
| 78 | 8.30 | 19.7 | 0.523 | 0.1991 | 2.1 |
| 79 | 8.38 | 19.7 | 0.428 | 0.1794 | 1.3 |
| 80 | 8.43 | 19.6 | 0.533 | 0.2083 | 2.2 |
| 81 | 8.51 | 19.6 | 0.451 | 0.1828 | 1.4 |
| 82 | 8.59 | 19.5 | 0.394 | 0.1658 | 1.3 |
| 83 | 8.65 | 19.5 | 0.482 | 0.2054 | 1.5 |
| 84 | 8.70 | 19.4 | 0.446 | 0.1645 | 1.7 |
| 85 | 8.73 | 19.4 | 0.422 | 0.2488 | 1.3 |
| 86 | 8.78 | 19.4 | 0.479 | 0.3399 | 1.1 |
| 87 | 8.82 | 19.4 | 0.445 | 0.2292 | 1.4 |
| 88 | 8.86 | 19.3 | 0.469 | 0.2335 | 1.6 |
| 89 | 8.95 | 19.3 | 0.518 | 0.3072 | 1.4 |
| 90 | 9.04 | 19.2 | 0.528 | 0.2012 | 1.8 |
| 91 | 9.09 | 19.2 | 0.561 | 0.2428 | 1.6 |
| 92 | 9.15 | 19.1 | 0.543 | 0.2733 | 1.3 |
| 93 | 9.19 | 19.1 | 0.536 | 0.2917 | 1.3 |
| 94 | 9.28 | 19.0 | 0.655 | 0.3534 | 1.6 |
| 95 | 9.33 | 19.0 | 0.659 | 0.3182 | 1.7 |
| 96 | 9.37 | 19.0 | 0.643 | 0.3568 | 1.5 |
| 97 | 9.43 | 18.9 | 0.590 | 0.3897 | 1.3 |
| 98 | 9.47 | 18.9 | 0.575 | 0.4678 | 1.0 |
| 99 | 9.59 | 18.8 | 0.301 | 0.3589 | 0.3 |
| 100 | 9.66 | 18.7 | 0.323 | 0.3656 | 0.3 |
| 101 | 9.84 | 18.6 | 0.255 | 0.3661 | 0.3 |
| 102 | 9.91 | 18.6 | 0.314 | 0.3966 | 0.4 |

The heat capacity comes to 2.14 MJ/(m³ K), and the last column to 0.897 W/(m K). The mean mode moves at 0.67 km/s and has a width of 0.26 THz, against a mean spacing between branches of 10.10/102 = 0.099 THz. Weighted by the particle conductivity, the median speed is 2.26 km/s, the median lifetime 1.6 ps and the median mean free path 4.7 nm.

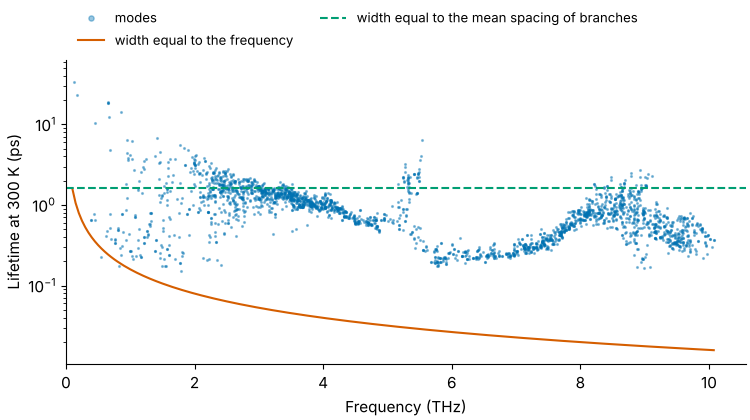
The lifetimes at 300 K of 2,500 modes of S604, picked at random from the mesh's distinct wave vectors. Modes below the dashed line overlap their neighbours, as do some above it where branches crowd. Below the solid line a mode would hardly oscillate, and 2 of those drawn lie there.

#### The conductivity

Conductivities are in W/(m K). x, y and z are the Cartesian axes in which the conventional cell's unit vectors are a = (−1.000, 0.000, 0.001), b = (0.000, −1.000, 0.000), c = (0.001, 0.071, 0.997).

| T (K) | xx | yy | zz | yz | xz | xy | Mean as particles | Mean between branches | Mean in total | Width ÷ frequency, capped at 100%, mean by heat capacity |
| --- | --- | --- | --- | --- | --- | --- | --- | --- | --- | --- |
| 50 | 6.986 | 9.407 | 2.052 | −0.004 | 0.017 | 0.757 | 5.953 | 0.195 | 6.148 | 1.3% |
| 100 | 3.411 | 5.184 | 0.933 | −0.001 | 0.005 | 0.412 | 2.777 | 0.399 | 3.176 | 2.2% |
| 150 | 2.433 | 3.754 | 0.709 | 0.001 | 0.003 | 0.285 | 1.809 | 0.490 | 2.299 | 3.2% |
| 200 | 1.974 | 3.021 | 0.633 | 0.002 | 0.002 | 0.220 | 1.349 | 0.527 | 1.876 | 4.1% |
| 300 | 1.506 | 2.252 | 0.581 | 0.003 | 0.001 | 0.154 | 0.897 | 0.549 | 1.446 | 6.1% |
| 400 | 1.259 | 1.843 | 0.562 | 0.003 | 0.001 | 0.120 | 0.673 | 0.548 | 1.221 | 8.0% |
| 500 | 1.102 | 1.586 | 0.550 | 0.003 | 0.001 | 0.099 | 0.539 | 0.541 | 1.079 | 9.9% |
| 600 | 0.992 | 1.409 | 0.542 | 0.003 | 0.001 | 0.085 | 0.449 | 0.531 | 0.981 | 11.6% |
| 750 | 0.875 | 1.224 | 0.530 | 0.002 | 0.001 | 0.071 | 0.360 | 0.517 | 0.876 | 14.2% |
| 900 | 0.793 | 1.095 | 0.519 | 0.002 | 0.001 | 0.061 | 0.300 | 0.503 | 0.802 | 16.6% |

At 300 K the principal values are 0.581, 1.48 and 2.28, and the terms between branches give 38% of the mean. From 300 to 600 K the mean goes as T to the power −0.56, where particles with a classical heat capacity would give −1. The value at 50 K hangs on few modes, and is the least sure.

With the heat capacity C, the mean conductivity gives the diffusivity κ/C, which sets how fast a change of temperature spreads, and the effusivity √(κC), which sets how much heat a surface takes up.

| T (K) | κ (W/(m K)) | C (MJ/(m³ K)) | Diffusivity (mm²/s) | Effusivity (W √s/(m² K)) |
| --- | --- | --- | --- | --- |
| 100 | 3.18 | 1.35 | 2.35 | 2070 |
| 300 | 1.45 | 2.14 | 0.675 | 1760 |
| 600 | 0.981 | 2.27 | 0.432 | 1490 |

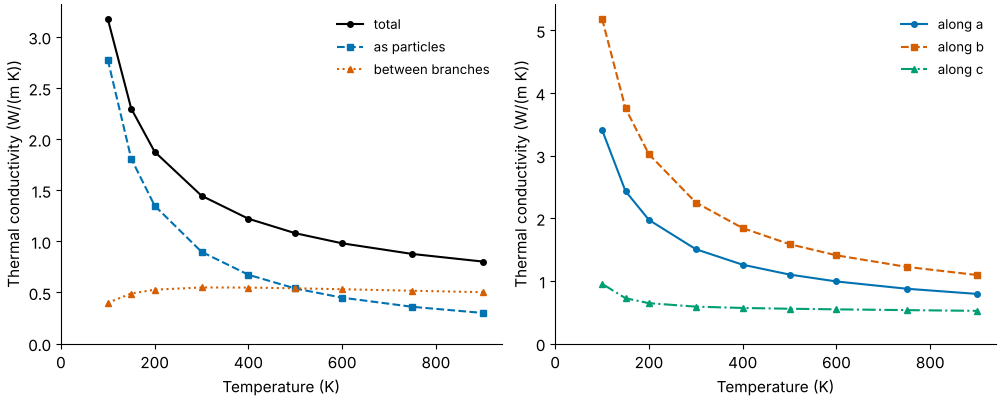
The lattice's thermal conductivity of S604, from the first run (on a mesh, with Lorentzian lines), as the mean over directions with its two parts (left), and in total along the conventional cell's axes (right).

#### Which phonons carry it

| Frequency (THz) | Particle conductivity at 300 K (mW/(m K)) |
| --- | --- |
| 0.00 to 0.50 | 7.5 |
| 0.50 to 1.01 | 183.4 |
| 1.01 to 1.51 | 133.4 |
| 1.51 to 2.02 | 128.3 |
| 2.02 to 2.52 | 110.4 |
| 2.52 to 3.03 | 80.0 |
| 3.03 to 3.53 | 111.1 |
| 3.53 to 4.04 | 48.7 |
| 4.04 to 4.54 | 14.6 |
| 4.54 to 5.05 | 11.0 |
| 5.05 to 5.55 | 8.3 |
| 5.55 to 6.06 | 2.3 |
| 6.06 to 6.56 | 2.8 |
| 6.56 to 7.07 | 1.5 |
| 7.07 to 7.57 | 4.0 |
| 7.57 to 8.08 | 12.4 |
| 8.08 to 8.58 | 13.6 |
| 8.58 to 9.09 | 13.5 |
| 9.09 to 9.59 | 9.3 |
| 9.59 to 10.10 | 1.3 |

| Mean free path up to (nm) | Share of the particle conductivity |
| --- | --- |
| 0.12 | 0.2% |
| 0.24 | 1.1% |
| 0.48 | 4.5% |
| 0.96 | 14.7% |
| 1.9 | 28.3% |
| 3.9 | 44.8% |
| 7.7 | 63.3% |
| 15 | 80.0% |
| 31 | 89.0% |
| 62 | 94.8% |
| 124 | 94.8% |

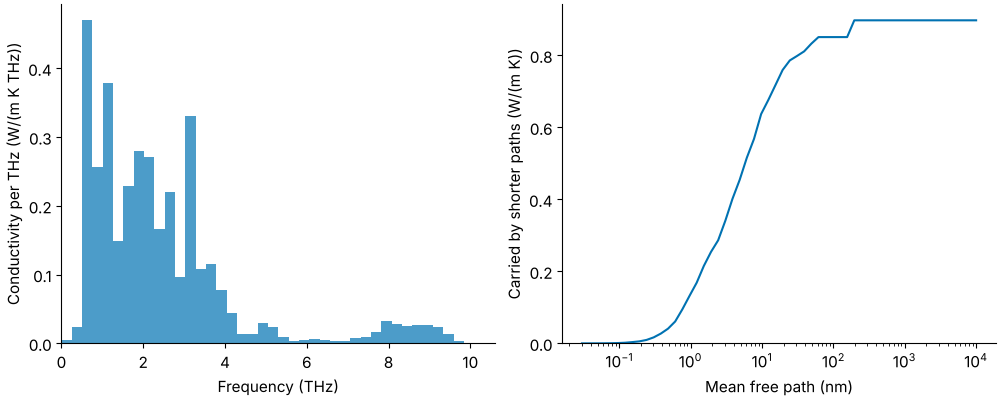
Which phonons of S604 carry the particle part of the conductivity at 300 K, by frequency (left) and accumulated over mean free path (right). Half of it comes from under 2.0 THz, and half from paths shorter than 4.7 nm.

Walls a distance L apart add a rate of about v/L to each mode. This is the mean conductivity with them, taking the terms between branches as unchanged, beside that of an isotopically pure crystal.

| T (K) | Large crystal | L = 10 nm | L = 30 nm | L = 100 nm | L = 1,000 nm | No isotopes |
| --- | --- | --- | --- | --- | --- | --- |
| 100 | 3.18 | 1.44 | 1.99 | 2.51 | 3.03 | 3.20 |
| 300 | 1.45 | 1.12 | 1.26 | 1.36 | 1.43 | 1.45 |
| 600 | 0.981 | 0.865 | 0.920 | 0.955 | 0.977 | 0.982 |

#### Convergence

At 300 K, as means over directions in W/(m K):

| Run | Wave vectors | Range of the constants (Å) | As particles | Between branches | Total |
| --- | --- | --- | --- | --- | --- |
| Main | 252 | 5.77 | 0.897 | 0.549 | 1.446 |
| Coarser mesh | 60 | 5.77 | 0.781 | 0.647 | 1.428 |
| Coarser mesh and shorter range | 60 | 4.73 | 0.750 | 0.649 | 1.398 |

The runs' differences give an error bar on the mean at 300 K. Where the finer mesh gives more, what a mesh misses is taken to go as its spacing.

| Source | Arithmetic | Change (W/(m K)) |
| --- | --- | --- |
| Mesh, carried on to an endless one | (1.446 − 1.428)/(∛(252/60) − 1) | 0.029 |
| Range of the constants | 1.398 − 1.428 | −0.030 |

The root of the sum of their squares is 0.042 W/(m K).

A finite mesh misses the longest sound waves, and relaxation times treat collisions that keep the crystal momentum as if they resisted the flow. Both tend to make the value too low, and leaving out four-phonon scattering and defects makes it too high.

### The polymorph's values

At 300 K the mean is 1.45 ± 0.04 W/(m K). That bar is the mean's alone, and covers the mesh and the range of the third-order constants, but those constants weren't tested against DFT for S604. It doesn't cover the harmonic supercell's size, four-phonon scattering, the shift of frequencies with temperature or defects, which may matter more.

At 300 K S604 conducts 1.51, 2.25 and 0.590 W/(m K) along its conventional axes a, b and c. Half of its particle part comes from mean free paths under 4.7 nm, and grains of 30 nm would bring the mean down to 1.26 W/(m K).

Along the cell's longest repeat S604 conducts 0.581 W/(m K) at 300 K on the main mesh, and 0.351 on the coarser one. The main mesh is fine along that line and coarse across it, which can overstate the sound waves that run that way. So that value and the anisotropy aren't converged. The formula for the coherence counts beating within one layer, chain or molecular unit as flow, even where no force joins that unit to the next. So it can overstate the conductivity across weak bonds, and with it the mean, which the bar doesn't cover. This is the lattice's part alone. If it is a metal, as in the DFT that relaxed it, the electrons carry heat too and scatter the phonons, and both are left out. With the force constants interpolated between the supercell's own wave vectors, S604 has imaginary modes down to 2.02i THz, which are left out of any sum that meets them. At q = (1/5, −4/15, −4/15) in the conventional cell's reciprocal axes, interpolation gives 2.02i THz, and a supercell that holds that wave vector gives 2.01i THz. So the structure may distort when cold, and values that hang on the lowest modes are unsure. The potential has no spins, so magnetic order, its heat capacity and its coupling to the lattice are left out. In S604 47% of the rms force at 600 K isn't harmonic, so its values at that temperature and above are rough. No separate long-range electric term is added to the phonons, so the splitting of longitudinal from transverse optical modes is missing at Γ and rough near it. The values are for a perfect crystal, and assume that the phase survives at each temperature.

Relaxed in the learned potential, S604 has the same structure as S693 and S651, with no atom over 0.01 Å from its counterpart. So these values are that one structure's, and can't tell those polymorphs apart.

Further known sources of error: the mesh of k-points or wave vectors.

## Inelastic neutron scattering of polymorph S604

The phonons here are calculated in the learned interatomic potential that was used for the structure search.

A neutron that creates a phonon loses that phonon's energy, so the scattering at each momentum transfer Q maps the spectrum. For one mode of angular frequency ω and eigenvector e, the strength is |Σ b·exp(−Q·U·Q/2)·(Q·e)/√m|²·(n + 1)·ħ/(2ω). Σ runs over the primitive cell's N atoms, b is the natural element's coherent scattering length in pymatgen's table, U the atom's mean square displacement, m its mass and n the mode's occupation. The dynamical matrix is taken at Q with the atoms' positions in its phases, so e already holds the phase factor through which the atoms interfere. S(Q, E) is the sum of the strengths in an energy bin, averaged over the directions of Q, and divided by N and by the bin's width. Modes under 0.1 THz are left out.

### Polymorph S604

The phonons are the learned potential's, from a supercell of 2448 atoms. In each of 40 shells of Q, 0.25 1/Å thick, 100 vectors were drawn at random. The table gives S(Q, E) in thousandths of fm² per meV and atom, averaged over ranges of Q in 1/Å. Empty rows are skipped. Below the optical modes the scattering comes from few of the vectors, and is the least sure. Warming fills the low modes, but its thermal factor also weakens every one-phonon line, so the warm spectrum can lie under the cold one at high energies.

| Energy (meV) | 20 K, Q 0 to 2 | 20 K, Q 2 to 4 | 20 K, Q 4 to 6 | 20 K, Q 6 to 8 | 20 K, Q 8 to 10 | 300 K, Q 2 to 10 |
| --- | --- | --- | --- | --- | --- | --- |
| 0.0 to 1.1 | 1.7 | 18.6 | 62.6 | 210.8 | 112.8 | 452.6 |
| 1.1 to 2.2 | 1.3 | 13.4 | 48.5 | 84.3 | 89.5 | 210.0 |
| 2.2 to 3.3 | 1.2 | 11.4 | 33.9 | 62.8 | 111.5 | 155.0 |
| 3.3 to 4.3 | 2.1 | 20.8 | 52.1 | 102.8 | 132.1 | 166.8 |
| 4.3 to 5.4 | 1.8 | 15.6 | 37.3 | 64.7 | 89.9 | 114.7 |
| 5.4 to 6.5 | 1.9 | 20.6 | 60.1 | 90.0 | 136.8 | 153.3 |
| 6.5 to 7.6 | 1.5 | 17.0 | 46.9 | 79.6 | 118.1 | 129.0 |
| 7.6 to 8.7 | 2.3 | 20.0 | 60.2 | 98.5 | 135.3 | 159.0 |
| 8.7 to 9.8 | 5.4 | 56.2 | 139.1 | 232.9 | 368.5 | 389.2 |
| 9.8 to 10.9 | 7.9 | 71.4 | 184.2 | 285.5 | 450.0 | 450.7 |
| 10.9 to 11.9 | 6.6 | 61.3 | 148.0 | 275.5 | 385.2 | 363.9 |
| 11.9 to 13.0 | 6.5 | 63.9 | 165.6 | 280.2 | 425.6 | 368.1 |
| 13.0 to 14.1 | 4.7 | 49.4 | 129.8 | 239.6 | 366.9 | 289.1 |
| 14.1 to 15.2 | 5.2 | 57.2 | 147.1 | 271.6 | 373.3 | 300.5 |
| 15.2 to 16.3 | 5.8 | 60.1 | 156.8 | 306.5 | 433.1 | 319.9 |
| 16.3 to 17.4 | 4.9 | 39.5 | 100.3 | 176.9 | 260.9 | 187.1 |
| 17.4 to 18.5 | 3.7 | 24.6 | 59.8 | 105.8 | 177.6 | 112.3 |
| 18.5 to 19.5 | 3.7 | 25.6 | 60.0 | 111.7 | 164.3 | 106.9 |
| 19.5 to 20.6 | 3.9 | 24.0 | 56.5 | 101.4 | 176.5 | 101.0 |
| 20.6 to 21.7 | 1.8 | 10.3 | 24.2 | 50.0 | 72.8 | 42.2 |
| 21.7 to 22.8 | 1.9 | 10.7 | 23.6 | 43.7 | 77.6 | 34.9 |
| 22.8 to 23.9 | 0.8 | 5.8 | 11.9 | 25.7 | 49.5 | 23.8 |
| 23.9 to 25.0 | 0.8 | 6.6 | 14.5 | 28.3 | 34.0 | 22.8 |
| 25.0 to 26.1 | 0.6 | 3.3 | 9.6 | 15.4 | 29.6 | 15.0 |
| 26.1 to 27.1 | 0.7 | 3.6 | 10.4 | 20.4 | 30.7 | 16.8 |
| 27.1 to 28.2 | 0.9 | 3.5 | 11.2 | 22.7 | 26.9 | 16.6 |
| 28.2 to 29.3 | 0.8 | 4.4 | 12.7 | 24.3 | 34.9 | 19.3 |
| 29.3 to 30.4 | 1.2 | 5.3 | 16.5 | 30.0 | 48.8 | 24.7 |
| 30.4 to 31.5 | 1.3 | 5.6 | 17.4 | 34.5 | 53.2 | 26.6 |
| 31.5 to 32.6 | 1.6 | 5.0 | 17.5 | 32.0 | 48.8 | 24.4 |
| 32.6 to 33.7 | 1.9 | 5.4 | 17.5 | 32.9 | 49.3 | 24.4 |
| 33.7 to 34.7 | 1.6 | 5.4 | 16.6 | 31.7 | 52.2 | 24.1 |
| 34.7 to 35.8 | 1.6 | 5.7 | 15.8 | 31.1 | 49.6 | 23.2 |
| 35.8 to 36.9 | 1.6 | 6.0 | 14.7 | 31.1 | 47.6 | 22.4 |
| 36.9 to 38.0 | 1.2 | 4.9 | 11.9 | 23.2 | 39.7 | 18.0 |
| 38.0 to 39.1 | 1.0 | 3.6 | 9.9 | 20.2 | 29.0 | 14.4 |
| 39.1 to 40.2 | 1.3 | 3.8 | 12.3 | 22.3 | 32.0 | 15.8 |
| 40.2 to 41.3 | 0.3 | 1.3 | 3.4 | 6.2 | 10.7 | 4.6 |
| 41.3 to 42.4 | 0.0 | 0.3 | 0.7 | 1.2 | 1.8 | 0.8 |

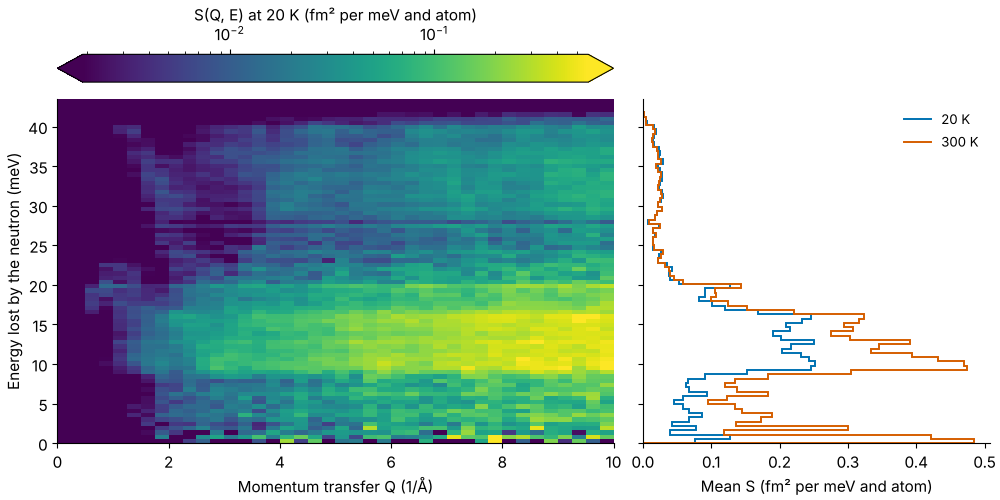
The coherent one-phonon scattering by a powder of S604 at 20 K (left, on a logarithmic scale), and its mean over Q from 2 to 10 1/Å at two temperatures (right). The speckle comes from sampling 100 vectors in each shell of Q.

These are the peaks of the mean spectrum at 20 K. A peak is a bin, 0.54 meV wide, that stands over three combined standard errors above the dip between it and any higher one. The search starts after the first bin that lies wholly above 0.1 THz, and at most the ten highest are listed.

| Energy (meV) | THz | S (fm² per meV and atom) | Standard error of S over ten batches of directions |
| --- | --- | --- | --- |
| 3.5 | 0.85 | 0.0861 | ±0.0047 |
| 6.2 | 1.51 | 0.0944 | ±0.0051 |
| 10.0 | 2.43 | 0.2522 | ±0.0034 |
| 12.8 | 3.09 | 0.2506 | ±0.0064 |
| 16.0 | 3.87 | 0.2457 | ±0.0074 |
| 19.8 | 4.79 | 0.1267 | ±0.0048 |
| 29.6 | 7.16 | 0.0283 | ±0.0010 |
| 31.2 | 7.55 | 0.0290 | ±0.0007 |
| 33.9 | 8.21 | 0.0284 | ±0.0008 |
| 35.6 | 8.60 | 0.0297 | ±0.0008 |

### Limits

As a test, six supercells were drawn from the harmonic phonons' own distribution of displacements, with zero-point motion. This is the rms force that the harmonic constants miss in them, as a share of the whole, at the first of 100, 300 and 600 K where it passes 40%. The test's supercell is smaller than the phonons', and has harmonic constants of its own. A large share need not shift an element's mean frequency much.

| T (K) | All atoms of S604 | S | V | Fe | Te |
| --- | --- | --- | --- | --- | --- |
| 600 | 47% | 38% | 44% | 47% | 71% |

The bars cover the sampling alone. Incoherent scattering, absorption, scattering by several phonons and the modes' widths are left out, as is which Q and E an instrument can reach. With the force constants interpolated between the supercell's own wave vectors, S604 has imaginary modes down to 2.02i THz, which are left out of any sum that meets them. At q = (1/5, −4/15, −4/15) in the conventional cell's reciprocal axes, interpolation gives 2.02i THz, and a supercell that holds that wave vector gives 2.01i THz. So the structure may distort when cold, and values that hang on the lowest modes are unsure. In S604 47% of the rms force at 600 K isn't harmonic, so its values at that temperature and above are rough. No separate long-range electric term is added to the phonons, so the splitting of longitudinal from transverse optical modes is missing at Γ and rough near it. The potential has no spins, and magnetic scattering is left out.

Relaxed in the learned potential, S604 has the same structure as S693 and S651, with no atom over 0.01 Å from its counterpart. So these values are that one structure's, and can't tell those polymorphs apart.

## Powder patterns and thermal motion of polymorph S604

DFT here is VASP in r²SCAN+rVV10.

The phonons here are calculated in the learned interatomic potential that was used for the structure search.

A powder pattern is how a laboratory would recognise the phase. The lines' places follow from the cell by Bragg's law, λ = 2d sin θ, and their strengths from the structure factor F = Σ f·exp(−2π² g·U·g)·exp(2πi g·r), summed over the atoms. Here g is the reciprocal vector of length 1/d, r an atom's place, U its tensor of mean square displacements, and f its scattering strength. For X-rays f starts at the atomic number and falls with sin θ/λ, and for neutrons it's a fixed length, which doesn't grow with the atomic number. Both come from standard tables for neutral, natural atoms. The wavelength is set to λ = 1.5406 Å (copper Kα₁) throughout.

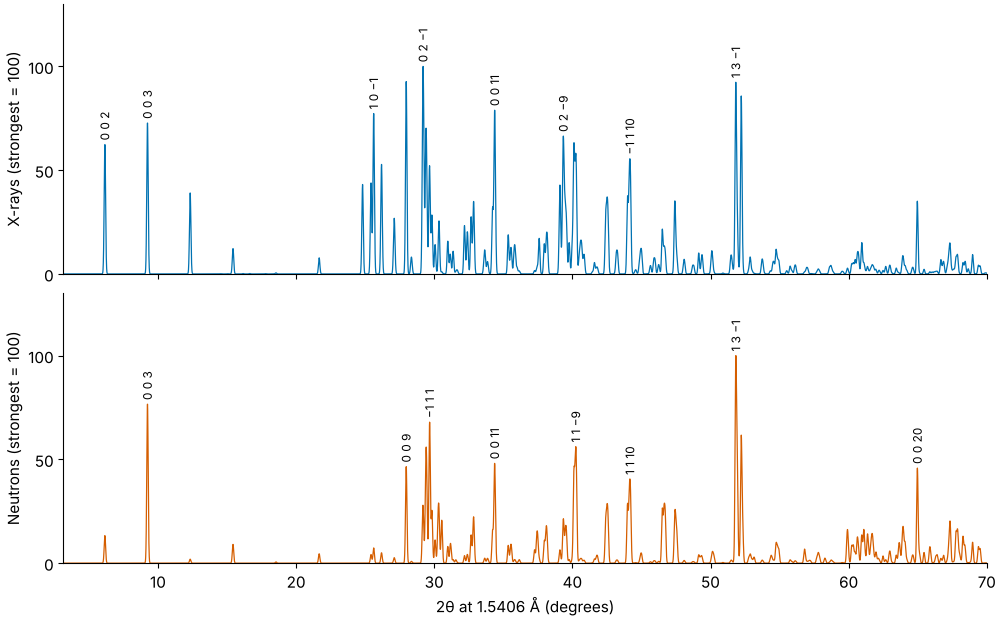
The calculated powder pattern of S604, for X-rays (top) and neutrons (bottom). Lines are given a full width of 0.12°, and some strong peaks are labelled, in the conventional cell of S604, by the reflection that adds the most at their top.

### Polymorph S604

DFT's static cell, in P1, has a = 3.475, b = 6.096 and c = 28.674 Å, with α = 94.0°, β = 90.2° and γ = 90.0°. The thermal strain comes from the learned potential's phonons in twelve strained cells. To first order it is the elastic compliance times Σ E·γ/V, where E is a mode's energy with its zero-point part, γ its Grüneisen tensor and V the volume. At 300 K that gives 0.73%, 0.41% and 0.30% along a, b and c. The cell then has a = 3.501, b = 6.121 and c = 28.759 Å, with α = 94.1°, β = 90.1° and γ = 90.0°, which is 1.4% larger in volume. The fractional coordinates are left as DFT's.

#### Thermal motion

An atom of mass m has U = Σ E·e·e*/(m·ω²), averaged over the mesh's wave vectors and summed over the branches, where E is a mode's energy with its zero-point part and e the atom's part of its eigenvector. These come from the learned potential's harmonic phonons, on a mesh of 20×10×2. A finite mesh misses a little of the longest waves' motion. At 300 K the distinct sites have the following, in Å², with B = 8π²U for the mean.

| Element and Wyckoff letter | x | y | z | Least U | Middle | Greatest | Mean U | B |
| --- | --- | --- | --- | --- | --- | --- | --- | --- |
| S a | 0.3796 | 0.4726 | 0.8500 | 0.0101 | 0.0104 | 0.0105 | 0.0103 | 0.81 |
| S a | 0.3638 | 0.5750 | 0.1499 | 0.0101 | 0.0104 | 0.0105 | 0.0103 | 0.82 |
| S a | 0.8773 | 0.2750 | 0.7549 | 0.0074 | 0.0075 | 0.0080 | 0.0076 | 0.60 |
| S a | 0.8662 | 0.4406 | 0.2450 | 0.0074 | 0.0075 | 0.0081 | 0.0077 | 0.61 |
| S a | 0.3751 | 0.4074 | 0.6530 | 0.0072 | 0.0073 | 0.0089 | 0.0078 | 0.61 |
| S a | 0.3682 | 0.6406 | 0.3469 | 0.0072 | 0.0073 | 0.0090 | 0.0078 | 0.62 |
| S a | 0.8727 | 0.2076 | 0.5509 | 0.0082 | 0.0084 | 0.0092 | 0.0086 | 0.68 |
| S a | 0.3703 | 0.0085 | 0.4486 | 0.0071 | 0.0072 | 0.0088 | 0.0077 | 0.61 |
| S a | 0.8793 | 0.9734 | 0.8529 | 0.0098 | 0.0099 | 0.0107 | 0.0102 | 0.80 |
| S a | 0.8644 | 0.0738 | 0.1470 | 0.0099 | 0.0100 | 0.0107 | 0.0102 | 0.80 |
| S a | 0.3773 | 0.7759 | 0.7540 | 0.0074 | 0.0075 | 0.0078 | 0.0076 | 0.60 |
| S a | 0.3660 | 0.9421 | 0.2460 | 0.0074 | 0.0075 | 0.0078 | 0.0076 | 0.60 |
| S a | 0.8751 | 0.9074 | 0.6534 | 0.0072 | 0.0073 | 0.0089 | 0.0078 | 0.61 |
| S a | 0.8682 | 0.1405 | 0.3465 | 0.0072 | 0.0073 | 0.0090 | 0.0078 | 0.62 |
| S a | 0.3725 | 0.7078 | 0.5508 | 0.0082 | 0.0084 | 0.0092 | 0.0086 | 0.68 |
| S a | 0.8704 | 0.5082 | 0.4485 | 0.0071 | 0.0073 | 0.0088 | 0.0077 | 0.61 |
| V a | 0.3783 | 0.1183 | 0.8073 | 0.0099 | 0.0127 | 0.0143 | 0.0123 | 0.97 |
| V a | 0.3654 | 0.2491 | 0.1927 | 0.0099 | 0.0128 | 0.0143 | 0.0123 | 0.97 |
| V a | 0.8786 | 0.6337 | 0.8073 | 0.0096 | 0.0136 | 0.0139 | 0.0124 | 0.98 |
| V a | 0.8647 | 0.7643 | 0.1926 | 0.0097 | 0.0136 | 0.0140 | 0.0124 | 0.98 |
| Fe a | 0.3762 | 0.0940 | 0.7037 | 0.0100 | 0.0122 | 0.0123 | 0.0115 | 0.91 |
| Fe a | 0.3671 | 0.2937 | 0.2963 | 0.0100 | 0.0122 | 0.0123 | 0.0115 | 0.91 |
| Fe a | 0.3740 | 0.0568 | 0.6021 | 0.0108 | 0.0122 | 0.0124 | 0.0118 | 0.93 |
| Fe a | 0.3695 | 0.3237 | 0.3977 | 0.0099 | 0.0119 | 0.0121 | 0.0113 | 0.89 |
| Fe a | 0.3714 | 0.3580 | 0.4995 | 0.0108 | 0.0121 | 0.0123 | 0.0117 | 0.93 |
| Fe a | 0.8762 | 0.5886 | 0.7034 | 0.0100 | 0.0123 | 0.0129 | 0.0117 | 0.93 |
| Fe a | 0.8670 | 0.7885 | 0.2966 | 0.0100 | 0.0123 | 0.0129 | 0.0117 | 0.93 |
| Fe a | 0.8738 | 0.5581 | 0.6019 | 0.0108 | 0.0121 | 0.0126 | 0.0118 | 0.94 |
| Fe a | 0.8692 | 0.8253 | 0.3979 | 0.0099 | 0.0119 | 0.0123 | 0.0114 | 0.90 |
| Fe a | 0.8713 | 0.8581 | 0.4995 | 0.0108 | 0.0120 | 0.0125 | 0.0118 | 0.93 |
| Te a | 0.3742 | 0.2692 | 0.9522 | 0.0132 | 0.0203 | 0.0985 | 0.0440 | 3.47 |
| Te a | 0.3756 | 0.2997 | 0.0475 | 0.0132 | 0.0202 | 0.0948 | 0.0427 | 3.38 |
| Te a | 0.3755 | 0.7895 | 0.0477 | 0.0128 | 0.0203 | 0.0894 | 0.0408 | 3.22 |
| Te a | 0.3741 | 0.7590 | 0.9522 | 0.0128 | 0.0203 | 0.0884 | 0.0405 | 3.20 |

| T (K) | Mean U of S | Mean U of V | Mean U of Fe | Mean U of Te |
| --- | --- | --- | --- | --- |
| 0 | 0.0026 | 0.0027 | 0.0026 | 0.0025 |
| 100 | 0.0037 | 0.0047 | 0.0045 | 0.0143 |
| 200 | 0.0060 | 0.0084 | 0.0079 | 0.0281 |
| 300 | 0.0085 | 0.0124 | 0.0116 | 0.0420 |
| 400 | 0.0110 | 0.0163 | 0.0154 | 0.0560 |
| 600 | 0.0163 | 0.0243 | 0.0229 | 0.0839 |
| 900 | 0.0243 | 0.0364 | 0.0342 | 0.1258 |

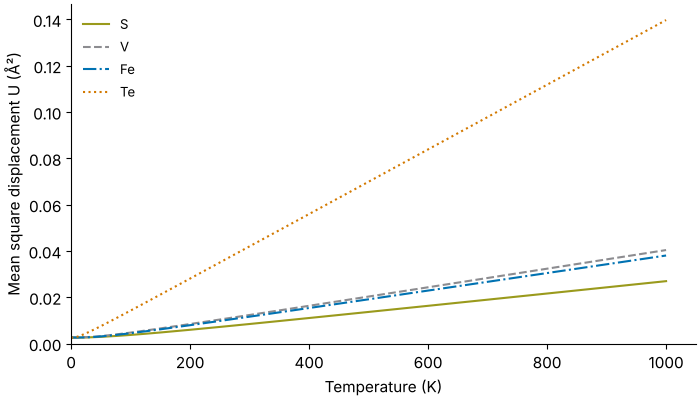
The harmonic mean square displacement along one direction in S604, averaged over directions and over each element's atoms. What remains at 0 K is zero-point motion.

#### The strongest X-ray line, worked through

For 0 0 9, d = 3.1872 Å, so 2θ = 27.97° and sin θ/λ = 0.1569 per Å. Each element's sum is over its atoms in the calculated cell of 34, and holds their phases and thermal factors.

| Element | f (electrons) | Sum, real part | Imaginary part |
| --- | --- | --- | --- |
| S | 12.37 | 5.628 | −0.063 |
| V | 18.42 | −0.394 | 0.001 |
| Fe | 21.57 | −7.315 | 0.067 |
| Te | 44.39 | −3.512 | 0.019 |

Adding f times each sum gives |F| = 251.3 electrons. The line's strength is |F|² times the number of equivalent reflections, 2, times the Lorentz and polarisation factor (1 + cos²2θ)/(sin²θ·cos θ) = 31.4. Neutrons have the same form without the factor 1 + cos²2θ.

#### Lines

From 2θ = 3.1° to 70°, 318 distinct reflections reach 1% of the strongest for X-rays or for neutrons. These are the 150 strongest. Reflections that overlap are listed apart.

| h k l | d (Å) | 2θ (°) | Equivalents | X-ray F (electrons) | X-ray strength (strongest = 100) | Neutron F (fm) | Neutron strength (strongest = 100) |
| --- | --- | --- | --- | --- | --- | --- | --- |
| 0 0 2 | 14.3425 | 6.16 | 2 | 44.0 | 67.3 | 8.8 | 17.3 |
| 0 0 3 | 9.5617 | 9.24 | 2 | 71.4 | 78.5 | 31.8 | 100.0 |
| 0 0 4 | 7.1713 | 12.33 | 2 | 70.0 | 42.1 | 6.7 | 2.5 |
| 0 0 5 | 5.7370 | 15.43 | 2 | 49.1 | 13.1 | 18.1 | 11.8 |
| 0 0 7 | 4.0979 | 21.67 | 2 | 55.6 | 8.4 | 17.9 | 5.9 |
| 0 0 8 | 3.5856 | 24.81 | 2 | 151.0 | 46.5 | 0.4 | 0.0 |
| 1 0 0 | 3.5005 | 25.42 | 2 | 156.1 | 47.2 | 20.0 | 5.4 |
| 1 0 −1 | 3.4756 | 25.61 | 2 | 148.7 | 42.2 | 19.0 | 4.8 |
| 1 0 1 | 3.4739 | 25.62 | 2 | 148.1 | 41.8 | 19.0 | 4.8 |
| 1 0 −2 | 3.4024 | 26.17 | 2 | 127.5 | 29.6 | 16.3 | 3.4 |
| 1 0 2 | 3.3991 | 26.20 | 2 | 126.6 | 29.2 | 16.2 | 3.4 |
| 1 0 −3 | 3.2894 | 27.09 | 2 | 96.1 | 15.7 | 12.5 | 1.9 |
| 1 0 3 | 3.2850 | 27.12 | 2 | 95.0 | 15.3 | 12.3 | 1.8 |
| 0 0 9 | 3.1872 | 27.97 | 2 | 251.3 | 100.0 | 73.3 | 60.7 |
| 0 2 −1 | 3.0586 | 29.17 | 2 | 233.4 | 78.8 | 55.1 | 31.6 |
| 0 2 0 | 3.0526 | 29.23 | 2 | 179.4 | 46.4 | 28.6 | 8.5 |
| 1 −1 0 | 3.0372 | 29.38 | 2 | 137.0 | 26.7 | 47.4 | 23.1 |
| 1 1 0 | 3.0364 | 29.39 | 2 | 141.1 | 28.4 | 48.7 | 24.4 |
| 0 2 −2 | 3.0303 | 29.45 | 2 | 157.5 | 35.2 | 61.2 | 38.3 |
| 0 2 1 | 3.0129 | 29.63 | 2 | 101.3 | 14.4 | 27.1 | 7.5 |
| −1 1 1 | 3.0097 | 29.66 | 2 | 130.5 | 23.8 | 64.8 | 42.4 |
| 1 1 1 | 3.0077 | 29.68 | 2 | 125.9 | 22.1 | 64.7 | 42.2 |
| 1 1 −2 | 2.9933 | 29.82 | 2 | 104.9 | 15.2 | 39.7 | 15.8 |
| 1 −1 2 | 2.9919 | 29.84 | 2 | 104.6 | 15.1 | 41.3 | 17.1 |
| 0 2 −3 | 2.9703 | 30.06 | 2 | 106.0 | 15.3 | 38.5 | 14.6 |
| −1 1 2 | 2.9512 | 30.26 | 2 | 26.2 | 0.9 | 35.2 | 12.1 |
| 1 1 2 | 2.9482 | 30.29 | 2 | 28.5 | 1.1 | 33.2 | 10.7 |
| 0 2 2 | 2.9431 | 30.35 | 2 | 141.7 | 26.7 | 51.2 | 25.4 |
| 1 1 −3 | 2.9257 | 30.53 | 2 | 23.5 | 0.7 | 39.0 | 14.6 |
| 1 −1 3 | 2.9233 | 30.56 | 2 | 18.9 | 0.5 | 37.3 | 13.3 |
| 0 2 −4 | 2.8842 | 30.98 | 2 | 115.6 | 17.0 | 33.5 | 10.5 |
| 0 0 10 | 2.8685 | 31.15 | 2 | 83.4 | 8.7 | 23.6 | 5.1 |
| 0 2 3 | 2.8495 | 31.37 | 2 | 97.6 | 11.8 | 15.7 | 2.2 |
| 0 2 −5 | 2.7787 | 32.19 | 2 | 146.4 | 25.1 | 23.3 | 4.7 |
| −1 1 4 | 2.7634 | 32.37 | 2 | 101.6 | 11.9 | 18.8 | 3.0 |
| 1 1 4 | 2.7592 | 32.42 | 2 | 105.2 | 12.8 | 19.2 | 3.2 |
| 0 2 4 | 2.7390 | 32.67 | 2 | 161.2 | 29.5 | 45.7 | 17.6 |
| 1 1 −5 | 2.7262 | 32.83 | 2 | 132.3 | 19.7 | 43.2 | 15.6 |
| 1 −1 5 | 2.7226 | 32.87 | 2 | 139.4 | 21.7 | 44.4 | 16.5 |
| 0 2 5 | 2.6183 | 34.22 | 2 | 179.9 | 33.2 | 50.5 | 19.7 |
| 0 0 11 | 2.6077 | 34.36 | 2 | 196.4 | 39.2 | 66.2 | 33.7 |
| 1 1 −6 | 2.6077 | 34.36 | 2 | 166.6 | 28.2 | 48.4 | 18.0 |
| 1 −1 6 | 2.6038 | 34.42 | 2 | 162.3 | 26.7 | 47.3 | 17.1 |
| 0 2 −7 | 2.5366 | 35.36 | 2 | 145.8 | 20.3 | 39.1 | 11.1 |
| −1 1 6 | 2.5253 | 35.52 | 2 | 94.1 | 8.4 | 31.6 | 7.2 |
| 1 1 6 | 2.5208 | 35.59 | 2 | 95.3 | 8.6 | 32.2 | 7.5 |
| 1 0 −8 | 2.5074 | 35.78 | 2 | 104.4 | 10.1 | 14.6 | 1.5 |
| 1 0 8 | 2.5022 | 35.86 | 2 | 104.9 | 10.2 | 14.6 | 1.5 |
| 0 2 −8 | 2.4112 | 37.26 | 2 | 45.1 | 1.7 | 35.4 | 8.3 |
| −1 1 7 | 2.4015 | 37.42 | 2 | 51.1 | 2.2 | 44.1 | 12.8 |
| 1 1 7 | 2.3971 | 37.49 | 2 | 51.8 | 2.3 | 44.9 | 13.2 |
| 0 0 12 | 2.3904 | 37.60 | 2 | 147.8 | 18.2 | 19.5 | 2.5 |
| 0 2 7 | 2.3681 | 37.96 | 2 | 137.3 | 15.4 | 45.5 | 13.3 |
| 1 1 −8 | 2.3612 | 38.08 | 2 | 43.5 | 1.5 | 43.4 | 12.0 |
| 1 0 −9 | 2.3592 | 38.11 | 2 | 128.6 | 13.4 | 19.0 | 2.3 |
| 1 −1 8 | 2.3572 | 38.15 | 2 | 48.8 | 1.9 | 45.8 | 13.3 |
| 1 0 9 | 2.3543 | 38.20 | 2 | 128.7 | 13.4 | 19.1 | 2.3 |
| 1 −2 1 | 2.3034 | 39.07 | 2 | 130.5 | 13.0 | 19.9 | 2.4 |
| 1 2 −1 | 2.3032 | 39.08 | 2 | 128.8 | 12.7 | 19.7 | 2.4 |
| 1 −2 0 | 2.3011 | 39.12 | 2 | 130.2 | 13.0 | 19.5 | 2.3 |
| 1 2 0 | 2.3003 | 39.13 | 2 | 127.4 | 12.4 | 19.1 | 2.2 |
| 1 2 −2 | 2.2912 | 39.29 | 2 | 121.9 | 11.2 | 17.0 | 1.7 |
| 1 −2 2 | 2.2909 | 39.30 | 2 | 123.0 | 11.4 | 17.3 | 1.8 |
| 0 2 −9 | 2.2879 | 39.35 | 2 | 262.9 | 52.2 | 64.2 | 24.7 |
| −1 2 1 | 2.2841 | 39.42 | 2 | 120.5 | 10.9 | 16.3 | 1.6 |
| 1 2 1 | 2.2829 | 39.44 | 2 | 117.4 | 10.3 | 15.9 | 1.5 |
| −1 1 8 | 2.2798 | 39.49 | 2 | 167.4 | 21.0 | 51.6 | 15.9 |
| 1 1 8 | 2.2755 | 39.57 | 2 | 169.3 | 21.4 | 50.7 | 15.3 |
| 1 2 −3 | 2.2652 | 39.76 | 2 | 105.4 | 8.2 | 13.9 | 1.1 |
| 1 −2 3 | 2.2645 | 39.77 | 2 | 105.8 | 8.2 | 13.9 | 1.1 |
| −1 2 2 | 2.2536 | 39.98 | 2 | 100.6 | 7.4 | 13.7 | 1.1 |
| 1 2 2 | 2.2519 | 40.01 | 2 | 98.3 | 7.0 | 13.3 | 1.0 |
| 0 2 8 | 2.2463 | 40.11 | 2 | 292.0 | 61.7 | 95.7 | 53.1 |
| 1 1 −9 | 2.2407 | 40.21 | 2 | 230.7 | 38.3 | 89.3 | 46.0 |
| 1 −1 9 | 2.2368 | 40.29 | 2 | 238.3 | 40.7 | 90.3 | 46.8 |
| 1 0 −10 | 2.2210 | 40.59 | 2 | 132.9 | 12.4 | 19.3 | 2.1 |
| 1 0 10 | 2.2164 | 40.67 | 2 | 133.3 | 12.5 | 19.5 | 2.1 |
| 0 0 13 | 2.2065 | 40.86 | 2 | 99.3 | 6.8 | 14.8 | 1.2 |
| 0 2 −10 | 2.1694 | 41.60 | 2 | 93.4 | 5.8 | 21.9 | 2.6 |
| 0 2 9 | 2.1297 | 42.41 | 2 | 203.7 | 26.5 | 66.8 | 23.4 |
| 1 1 −10 | 2.1252 | 42.50 | 2 | 206.7 | 27.2 | 69.6 | 25.3 |
| 1 −1 10 | 2.1215 | 42.58 | 2 | 194.9 | 24.0 | 66.5 | 23.0 |
| 1 0 −11 | 2.0933 | 43.18 | 2 | 122.8 | 9.2 | 17.1 | 1.5 |
| 1 0 11 | 2.0891 | 43.27 | 2 | 123.0 | 9.2 | 17.2 | 1.5 |
| 0 2 −11 | 2.0568 | 43.99 | 2 | 252.9 | 37.6 | 85.2 | 35.7 |
| −1 1 10 | 2.0511 | 44.12 | 2 | 263.7 | 40.6 | 87.4 | 37.4 |
| 1 1 10 | 2.0473 | 44.20 | 2 | 267.6 | 41.7 | 89.2 | 38.8 |
| 1 1 −11 | 2.0159 | 44.93 | 2 | 122.8 | 8.5 | 29.3 | 4.1 |
| 1 −1 11 | 2.0124 | 45.01 | 2 | 131.9 | 9.7 | 31.9 | 4.8 |
| 1 0 −12 | 1.9760 | 45.89 | 2 | 110.8 | 6.6 | 16.4 | 1.2 |
| 1 0 12 | 1.9721 | 45.98 | 2 | 110.2 | 6.5 | 16.3 | 1.2 |
| 0 2 −12 | 1.9511 | 46.51 | 2 | 208.8 | 22.6 | 85.6 | 32.8 |
| −1 1 11 | 1.9463 | 46.63 | 2 | 147.9 | 11.3 | 80.4 | 28.8 |
| 1 1 11 | 1.9427 | 46.72 | 2 | 138.4 | 9.8 | 78.3 | 27.2 |
| 0 2 11 | 1.9162 | 47.41 | 2 | 235.6 | 27.6 | 74.5 | 24.0 |
| 1 1 −12 | 1.9133 | 47.48 | 2 | 125.0 | 7.7 | 59.2 | 15.1 |
| 1 −1 12 | 1.9101 | 47.57 | 2 | 118.4 | 6.9 | 58.9 | 14.9 |
| 0 2 −13 | 1.8524 | 49.15 | 2 | 153.9 | 10.8 | 35.2 | 5.0 |
| 1 2 −10 | 1.8451 | 49.35 | 2 | 112.3 | 5.7 | 16.8 | 1.1 |
| 1 −2 10 | 1.8429 | 49.42 | 2 | 113.9 | 5.9 | 17.1 | 1.2 |
| −1 2 9 | 1.8208 | 50.06 | 2 | 118.0 | 6.1 | 17.3 | 1.2 |
| 1 2 9 | 1.8181 | 50.13 | 2 | 115.8 | 5.9 | 17.0 | 1.1 |
| 1 2 −11 | 1.7745 | 51.46 | 2 | 120.4 | 6.0 | 17.5 | 1.2 |
| 1 −2 11 | 1.7723 | 51.53 | 2 | 121.9 | 6.1 | 17.7 | 1.2 |
| 1 −3 1 | 1.7629 | 51.82 | 2 | 341.9 | 47.4 | 127.3 | 60.4 |
| 1 3 −1 | 1.7626 | 51.83 | 2 | 342.4 | 47.6 | 127.4 | 60.5 |
| 1 −3 0 | 1.7596 | 51.92 | 2 | 138.4 | 7.7 | 71.4 | 18.9 |
| 1 −3 2 | 1.7595 | 51.93 | 2 | 112.9 | 5.1 | 63.6 | 15.0 |
| 1 3 −2 | 1.7595 | 51.93 | 2 | 127.9 | 6.6 | 68.0 | 17.2 |
| 1 3 0 | 1.7591 | 51.94 | 2 | 122.7 | 6.1 | 66.9 | 16.6 |
| −1 2 10 | 1.7505 | 52.21 | 2 | 122.3 | 6.0 | 18.2 | 1.2 |
| 2 0 0 | 1.7503 | 52.22 | 2 | 432.9 | 74.7 | 141.8 | 74.0 |
| 1 2 10 | 1.7480 | 52.29 | 2 | 120.1 | 5.7 | 17.8 | 1.2 |
| 2 0 −1 | 1.7472 | 52.32 | 2 | 52.4 | 1.1 | 58.1 | 12.4 |
| 2 0 1 | 1.7468 | 52.33 | 2 | 22.5 | 0.2 | 49.3 | 8.9 |
| 0 2 13 | 1.7304 | 52.87 | 2 | 141.1 | 7.7 | 34.1 | 4.2 |
| 0 2 −15 | 1.6755 | 54.74 | 2 | 178.3 | 11.4 | 55.3 | 10.4 |
| −1 1 14 | 1.6725 | 54.85 | 2 | 130.1 | 6.0 | 47.4 | 7.6 |
| 1 1 14 | 1.6697 | 54.95 | 2 | 131.8 | 6.2 | 48.0 | 7.8 |
| 1 3 −10 | 1.5435 | 59.87 | 2 | 55.8 | 0.9 | 46.9 | 6.5 |
| −1 3 8 | 1.5430 | 59.90 | 2 | 54.8 | 0.9 | 46.4 | 6.4 |
| 1 −3 10 | 1.5423 | 59.93 | 2 | 57.2 | 1.0 | 47.0 | 6.5 |
| 1 3 8 | 1.5414 | 59.97 | 2 | 56.7 | 0.9 | 46.6 | 6.4 |
| 2 0 −9 | 1.5355 | 60.22 | 2 | 131.0 | 5.0 | 59.4 | 10.4 |
| 2 0 9 | 1.5328 | 60.34 | 2 | 135.0 | 5.2 | 59.8 | 10.5 |
| 0 4 0 | 1.5263 | 60.62 | 2 | 172.5 | 8.5 | 69.7 | 14.1 |
| 0 4 −3 | 1.5243 | 60.71 | 2 | 165.5 | 7.8 | 53.0 | 8.1 |
| 2 −2 1 | 1.5192 | 60.93 | 2 | 134.6 | 5.1 | 49.0 | 6.9 |
| 2 2 −1 | 1.5191 | 60.94 | 2 | 123.2 | 4.3 | 45.4 | 6.0 |
| 2 2 −2 | 1.5157 | 61.09 | 2 | 91.9 | 2.4 | 57.2 | 9.4 |
| 2 −2 2 | 1.5155 | 61.10 | 2 | 81.8 | 1.9 | 55.9 | 9.0 |
| 0 0 19 | 1.5097 | 61.36 | 2 | 106.9 | 3.2 | 75.1 | 16.1 |
| 0 2 −18 | 1.4561 | 63.88 | 2 | 95.5 | 2.3 | 49.2 | 6.5 |
| −2 2 5 | 1.4559 | 63.89 | 2 | 125.0 | 4.0 | 47.3 | 6.0 |
| 2 0 −11 | 1.4547 | 63.95 | 2 | 98.4 | 2.4 | 53.4 | 7.7 |
| 2 0 11 | 1.4519 | 64.09 | 2 | 95.7 | 2.3 | 52.1 | 7.3 |
| 0 0 20 | 1.4343 | 64.97 | 2 | 385.8 | 36.4 | 138.3 | 50.3 |
| 0 2 17 | 1.4339 | 64.99 | 2 | 69.2 | 1.2 | 47.8 | 6.0 |
| 0 4 6 | 1.4248 | 65.46 | 2 | 100.0 | 2.4 | 50.8 | 6.7 |
| 2 2 −9 | 1.3910 | 67.25 | 2 | 156.9 | 5.6 | 54.7 | 7.5 |
| 0 4 −10 | 1.3893 | 67.34 | 2 | 159.5 | 5.8 | 78.7 | 15.5 |
| 2 −2 9 | 1.3893 | 67.35 | 2 | 164.9 | 6.2 | 54.1 | 7.3 |
| −2 2 8 | 1.3817 | 67.77 | 2 | 187.0 | 7.8 | 85.8 | 18.3 |
| 2 2 8 | 1.3796 | 67.88 | 2 | 194.2 | 8.4 | 87.0 | 18.7 |
| 0 2 18 | 1.3729 | 68.26 | 2 | 108.1 | 2.6 | 55.1 | 7.4 |
| 1 1 −19 | 1.3725 | 68.28 | 2 | 114.4 | 2.9 | 58.7 | 8.5 |
| 1 −1 19 | 1.3705 | 68.40 | 2 | 114.3 | 2.9 | 58.0 | 8.2 |
| 0 4 −11 | 1.3604 | 68.97 | 2 | 213.1 | 9.8 | 71.3 | 12.3 |
| −2 2 9 | 1.3533 | 69.39 | 2 | 142.8 | 4.3 | 64.5 | 10.0 |
| 2 2 9 | 1.3511 | 69.52 | 2 | 134.0 | 3.8 | 60.1 | 8.7 |

### Limits

As a test, six supercells were drawn from the harmonic phonons' own distribution of displacements, with zero-point motion. This is the rms force that the harmonic constants miss in them, as a share of the whole, at the first of 100, 300 and 600 K where it passes 40%. The test's supercell is smaller than the phonons', and has harmonic constants of its own. A large share need not shift an element's mean frequency much.

| T (K) | All atoms of S604 | S | V | Fe | Te |
| --- | --- | --- | --- | --- | --- |
| 600 | 47% | 38% | 44% | 47% | 71% |

Texture, absorption, anomalous scattering and diffuse scattering are left out. The neutron pattern is the nuclei's alone, with no magnetic lines. With the force constants interpolated between the supercell's own wave vectors, S604 has imaginary modes down to 2.02i THz, which are left out of any sum that meets them. At q = (1/5, −4/15, −4/15) in the conventional cell's reciprocal axes, interpolation gives 2.02i THz, and a supercell that holds that wave vector gives 2.01i THz. So the structure may distort when cold, and values that hang on the lowest modes are unsure. In S604 47% of the rms force at 600 K isn't harmonic, so its values at that temperature and above are rough. No separate long-range electric term is added to the phonons, so the splitting of longitudinal from transverse optical modes is missing at Γ and rough near it. Fluorescence from Fe would raise the background at this wavelength (copper Kα₁).

The cell of S604 is still the learned potential's, as DFT didn't relax it, so the peaks' shifts between the two cells are no test of either.

Relaxed in the learned potential, S604 has the same structure as S693 and S651, with no atom over 0.01 Å from its counterpart. So the thermal motion and expansion here are that one structure's, and can't tell those polymorphs apart.

## Local structure and the atoms' vibrations of polymorph S604

The phonons here are calculated in the learned interatomic potential that was used for the structure search.

Total scattering and X-ray absorption fine structure see distances between atoms, blurred by vibration. Neighbours tend to move together, so the blur is less than their separate motions would give. For two atoms joined by the unit vector d, the mean square relative displacement is σ² = d·U₁·d + d·U₂·d − 2⟨(d·u₁)(d·u₂)⟩, where U is an atom's own mean square displacement and the last term is summed over all the phonons with their phases.

### Polymorph S604

The phonons are the learned potential's, from a supercell of 2448 atoms and a mesh of 20×10×2 wave vectors. Distances are those of its static structure, with no thermal expansion.

#### Near contacts

Each row is a set of contacts that symmetry makes equal, in the first shell of its two elements. Two elements are listed if their shortest distance is within 1.25 times the larger of their nearest-neighbour distances. A shell ends at the widest gap in their distances that begins within 1.35 times the shortest. σ² is in Å². The last column is the share of the two atoms' separate motion at 300 K that their moving together removes.

| Pair | Length (Å) | In the primitive cell | σ² at 20 K | σ² at 100 K | σ² at 200 K | σ² at 300 K | σ² at 450 K | σ² at 600 K | Correlation |
| --- | --- | --- | --- | --- | --- | --- | --- | --- | --- |
| V–S | 2.370 | 1 | 0.0030 | 0.0033 | 0.0043 | 0.0056 | 0.0079 | 0.0103 | 75% |
| V–S | 2.370 | 1 | 0.0030 | 0.0033 | 0.0043 | 0.0056 | 0.0079 | 0.0103 | 75% |
| V–S | 2.377 | 2 | 0.0030 | 0.0032 | 0.0042 | 0.0055 | 0.0077 | 0.0101 | 76% |
| V–S | 2.377 | 2 | 0.0030 | 0.0032 | 0.0042 | 0.0055 | 0.0077 | 0.0101 | 76% |
| V–S | 2.383 | 2 | 0.0031 | 0.0034 | 0.0044 | 0.0059 | 0.0082 | 0.0107 | 74% |
| V–S | 2.383 | 2 | 0.0031 | 0.0034 | 0.0044 | 0.0059 | 0.0082 | 0.0107 | 74% |
| V–S | 2.407 | 1 | 0.0031 | 0.0034 | 0.0045 | 0.0059 | 0.0083 | 0.0109 | 74% |
| V–S | 2.407 | 1 | 0.0032 | 0.0034 | 0.0045 | 0.0059 | 0.0083 | 0.0109 | 74% |
| V–S | 2.498 | 1 | 0.0037 | 0.0044 | 0.0065 | 0.0089 | 0.0128 | 0.0168 | 55% |
| V–S | 2.498 | 1 | 0.0037 | 0.0044 | 0.0065 | 0.0089 | 0.0128 | 0.0168 | 55% |
| V–S | 2.510 | 2 | 0.0037 | 0.0045 | 0.0066 | 0.0091 | 0.0131 | 0.0173 | 54% |
| V–S | 2.510 | 2 | 0.0037 | 0.0045 | 0.0066 | 0.0091 | 0.0131 | 0.0173 | 54% |
| V–S | 2.528 | 2 | 0.0038 | 0.0047 | 0.0069 | 0.0095 | 0.0137 | 0.0180 | 52% |
| V–S | 2.528 | 2 | 0.0038 | 0.0047 | 0.0069 | 0.0095 | 0.0137 | 0.0180 | 52% |
| V–S | 2.564 | 1 | 0.0040 | 0.0049 | 0.0073 | 0.0101 | 0.0146 | 0.0192 | 49% |
| V–S | 2.564 | 1 | 0.0040 | 0.0049 | 0.0073 | 0.0101 | 0.0147 | 0.0193 | 49% |
| Fe–S | 2.469 | 2 | 0.0037 | 0.0044 | 0.0064 | 0.0088 | 0.0126 | 0.0166 | 54% |
| Fe–S | 2.470 | 2 | 0.0037 | 0.0044 | 0.0064 | 0.0088 | 0.0126 | 0.0166 | 54% |
| Fe–S | 2.479 | 1 | 0.0038 | 0.0045 | 0.0066 | 0.0092 | 0.0132 | 0.0174 | 53% |
| Fe–S | 2.480 | 1 | 0.0038 | 0.0045 | 0.0066 | 0.0092 | 0.0133 | 0.0174 | 53% |
| Fe–S | 2.480 | 1 | 0.0038 | 0.0045 | 0.0066 | 0.0092 | 0.0132 | 0.0174 | 52% |
| Fe–S | 2.481 | 2 | 0.0038 | 0.0045 | 0.0065 | 0.0090 | 0.0130 | 0.0171 | 52% |
| Fe–S | 2.481 | 1 | 0.0038 | 0.0045 | 0.0066 | 0.0092 | 0.0132 | 0.0174 | 52% |
| Fe–S | 2.482 | 2 | 0.0038 | 0.0045 | 0.0067 | 0.0093 | 0.0133 | 0.0175 | 51% |
| Fe–S | 2.482 | 2 | 0.0038 | 0.0045 | 0.0066 | 0.0092 | 0.0132 | 0.0174 | 52% |
| Fe–S | 2.483 | 2 | 0.0038 | 0.0045 | 0.0067 | 0.0093 | 0.0134 | 0.0176 | 51% |
| Fe–S | 2.485 | 2 | 0.0039 | 0.0046 | 0.0068 | 0.0095 | 0.0137 | 0.0180 | 51% |
| Fe–S | 2.486 | 2 | 0.0038 | 0.0045 | 0.0067 | 0.0093 | 0.0133 | 0.0175 | 51% |
| Fe–S | 2.486 | 2 | 0.0039 | 0.0046 | 0.0069 | 0.0095 | 0.0137 | 0.0180 | 51% |
| Fe–S | 2.487 | 2 | 0.0040 | 0.0048 | 0.0071 | 0.0099 | 0.0143 | 0.0188 | 51% |
| Fe–S | 2.488 | 2 | 0.0038 | 0.0046 | 0.0068 | 0.0094 | 0.0136 | 0.0179 | 50% |
| Fe–S | 2.488 | 2 | 0.0038 | 0.0046 | 0.0068 | 0.0094 | 0.0136 | 0.0179 | 50% |
| Fe–S | 2.489 | 2 | 0.0038 | 0.0046 | 0.0067 | 0.0093 | 0.0135 | 0.0177 | 50% |
| Fe–S | 2.489 | 2 | 0.0038 | 0.0046 | 0.0068 | 0.0094 | 0.0135 | 0.0178 | 51% |
| Fe–S | 2.490 | 2 | 0.0039 | 0.0047 | 0.0069 | 0.0096 | 0.0139 | 0.0183 | 50% |
| Fe–S | 2.490 | 2 | 0.0039 | 0.0047 | 0.0069 | 0.0096 | 0.0139 | 0.0182 | 50% |
| Fe–S | 2.492 | 2 | 0.0041 | 0.0049 | 0.0073 | 0.0101 | 0.0147 | 0.0193 | 50% |
| Fe–S | 2.493 | 2 | 0.0041 | 0.0049 | 0.0072 | 0.0101 | 0.0146 | 0.0192 | 50% |
| Fe–S | 2.494 | 2 | 0.0041 | 0.0049 | 0.0073 | 0.0102 | 0.0147 | 0.0194 | 49% |
| Fe–S | 2.494 | 1 | 0.0039 | 0.0047 | 0.0070 | 0.0097 | 0.0140 | 0.0183 | 50% |
| Fe–S | 2.494 | 1 | 0.0040 | 0.0048 | 0.0072 | 0.0100 | 0.0145 | 0.0190 | 50% |
| Fe–S | 2.496 | 1 | 0.0040 | 0.0048 | 0.0072 | 0.0100 | 0.0145 | 0.0190 | 50% |
| Fe–S | 2.497 | 1 | 0.0040 | 0.0049 | 0.0073 | 0.0102 | 0.0148 | 0.0195 | 49% |
| Fe–S | 2.497 | 1 | 0.0040 | 0.0048 | 0.0073 | 0.0101 | 0.0146 | 0.0193 | 49% |
| Fe–S | 2.497 | 1 | 0.0039 | 0.0047 | 0.0070 | 0.0097 | 0.0141 | 0.0185 | 50% |
| Fe–S | 2.498 | 1 | 0.0040 | 0.0049 | 0.0073 | 0.0102 | 0.0148 | 0.0195 | 48% |
| Fe–S | 2.498 | 1 | 0.0039 | 0.0047 | 0.0070 | 0.0098 | 0.0141 | 0.0186 | 49% |
| Fe–S | 2.498 | 1 | 0.0040 | 0.0048 | 0.0071 | 0.0099 | 0.0144 | 0.0189 | 49% |
| Fe–S | 2.499 | 1 | 0.0040 | 0.0049 | 0.0074 | 0.0103 | 0.0149 | 0.0197 | 48% |
| Fe–S | 2.500 | 1 | 0.0042 | 0.0050 | 0.0076 | 0.0106 | 0.0153 | 0.0202 | 49% |
| Fe–S | 2.501 | 1 | 0.0040 | 0.0049 | 0.0073 | 0.0102 | 0.0148 | 0.0195 | 49% |
| Fe–S | 2.501 | 1 | 0.0039 | 0.0048 | 0.0071 | 0.0099 | 0.0143 | 0.0188 | 49% |
| Fe–S | 2.502 | 1 | 0.0042 | 0.0051 | 0.0077 | 0.0108 | 0.0157 | 0.0207 | 49% |
| Fe–S | 2.503 | 1 | 0.0040 | 0.0049 | 0.0073 | 0.0102 | 0.0147 | 0.0194 | 48% |
| Fe–S | 2.504 | 1 | 0.0040 | 0.0050 | 0.0075 | 0.0105 | 0.0152 | 0.0201 | 48% |
| Fe–S | 2.505 | 1 | 0.0042 | 0.0051 | 0.0078 | 0.0109 | 0.0158 | 0.0208 | 48% |
| Fe–S | 2.505 | 1 | 0.0042 | 0.0051 | 0.0077 | 0.0108 | 0.0156 | 0.0205 | 48% |
| Te–S | 3.269 | 1 | 0.0046 | 0.0089 | 0.0158 | 0.0230 | 0.0341 | 0.0453 | 19% |
| Te–S | 3.272 | 1 | 0.0046 | 0.0089 | 0.0158 | 0.0231 | 0.0343 | 0.0455 | 18% |
| Te–S | 3.296 | 1 | 0.0047 | 0.0090 | 0.0161 | 0.0235 | 0.0348 | 0.0462 | 16% |
| Te–S | 3.299 | 1 | 0.0048 | 0.0091 | 0.0161 | 0.0236 | 0.0349 | 0.0464 | 16% |
| Te–S | 3.660 | 1 | 0.0057 | 0.0138 | 0.0256 | 0.0378 | 0.0563 | 0.0749 | 5% |
| Te–S | 3.660 | 2 | 0.0058 | 0.0141 | 0.0262 | 0.0386 | 0.0575 | 0.0765 | 5% |
| Te–S | 3.664 | 1 | 0.0058 | 0.0142 | 0.0263 | 0.0389 | 0.0579 | 0.0770 | 5% |
| Te–S | 3.687 | 1 | 0.0059 | 0.0147 | 0.0274 | 0.0405 | 0.0603 | 0.0802 | 5% |
| Te–S | 3.691 | 1 | 0.0058 | 0.0144 | 0.0268 | 0.0396 | 0.0589 | 0.0784 | 5% |
| Te–S | 3.691 | 2 | 0.0058 | 0.0142 | 0.0264 | 0.0390 | 0.0581 | 0.0772 | 5% |
| V–Fe | 2.963 | 1 | 0.0044 | 0.0062 | 0.0104 | 0.0151 | 0.0222 | 0.0294 | 24% |
| V–Fe | 2.965 | 1 | 0.0045 | 0.0063 | 0.0105 | 0.0152 | 0.0223 | 0.0296 | 24% |
| V–Fe | 2.973 | 1 | 0.0044 | 0.0062 | 0.0103 | 0.0148 | 0.0218 | 0.0289 | 25% |
| V–Fe | 2.974 | 1 | 0.0044 | 0.0062 | 0.0104 | 0.0149 | 0.0220 | 0.0291 | 24% |
| Fe–Fe | 2.899 | 1 | 0.0041 | 0.0055 | 0.0091 | 0.0131 | 0.0193 | 0.0255 | 34% |
| Fe–Fe | 2.902 | 1 | 0.0041 | 0.0055 | 0.0091 | 0.0131 | 0.0193 | 0.0255 | 34% |
| Fe–Fe | 2.903 | 1 | 0.0043 | 0.0060 | 0.0101 | 0.0146 | 0.0214 | 0.0284 | 31% |
| Fe–Fe | 2.904 | 1 | 0.0043 | 0.0060 | 0.0101 | 0.0146 | 0.0214 | 0.0284 | 30% |
| Fe–Fe | 2.906 | 1 | 0.0043 | 0.0061 | 0.0102 | 0.0148 | 0.0217 | 0.0288 | 29% |
| Fe–Fe | 2.913 | 1 | 0.0043 | 0.0061 | 0.0102 | 0.0147 | 0.0216 | 0.0286 | 29% |
| Fe–Fe | 3.475 | 1 | 0.0051 | 0.0079 | 0.0137 | 0.0200 | 0.0295 | 0.0392 | 18% |
| Fe–Fe | 3.475 | 1 | 0.0051 | 0.0079 | 0.0137 | 0.0200 | 0.0296 | 0.0393 | 18% |
| Fe–Fe | 3.475 | 1 | 0.0051 | 0.0079 | 0.0139 | 0.0202 | 0.0299 | 0.0397 | 17% |
| Fe–Fe | 3.475 | 1 | 0.0050 | 0.0077 | 0.0135 | 0.0197 | 0.0291 | 0.0386 | 18% |
| Fe–Fe | 3.475 | 1 | 0.0051 | 0.0079 | 0.0138 | 0.0200 | 0.0297 | 0.0394 | 17% |
| Fe–Fe | 3.475 | 1 | 0.0051 | 0.0080 | 0.0140 | 0.0204 | 0.0302 | 0.0401 | 17% |
| Fe–Fe | 3.475 | 1 | 0.0051 | 0.0080 | 0.0140 | 0.0204 | 0.0302 | 0.0401 | 17% |
| Fe–Fe | 3.475 | 1 | 0.0051 | 0.0080 | 0.0139 | 0.0203 | 0.0300 | 0.0398 | 16% |
| Fe–Fe | 3.475 | 1 | 0.0050 | 0.0077 | 0.0134 | 0.0196 | 0.0290 | 0.0384 | 17% |
| Fe–Fe | 3.475 | 1 | 0.0051 | 0.0079 | 0.0138 | 0.0201 | 0.0297 | 0.0394 | 16% |
| Fe–Fe | 3.480 | 2 | 0.0052 | 0.0081 | 0.0143 | 0.0208 | 0.0308 | 0.0409 | 16% |
| Fe–Fe | 3.480 | 2 | 0.0052 | 0.0082 | 0.0143 | 0.0209 | 0.0309 | 0.0410 | 16% |
| Fe–Fe | 3.501 | 2 | 0.0051 | 0.0081 | 0.0141 | 0.0206 | 0.0305 | 0.0405 | 16% |
| Fe–Fe | 3.501 | 2 | 0.0051 | 0.0079 | 0.0137 | 0.0200 | 0.0296 | 0.0393 | 17% |
| Fe–Fe | 3.507 | 2 | 0.0051 | 0.0080 | 0.0140 | 0.0204 | 0.0302 | 0.0401 | 17% |
| Fe–Fe | 3.509 | 2 | 0.0051 | 0.0080 | 0.0140 | 0.0204 | 0.0302 | 0.0401 | 17% |
| Fe–Fe | 3.516 | 2 | 0.0051 | 0.0080 | 0.0141 | 0.0205 | 0.0304 | 0.0404 | 17% |
| Fe–Fe | 3.516 | 2 | 0.0051 | 0.0078 | 0.0137 | 0.0199 | 0.0295 | 0.0391 | 18% |
| Fe–Fe | 3.537 | 2 | 0.0051 | 0.0080 | 0.0140 | 0.0204 | 0.0301 | 0.0400 | 18% |
| Fe–Fe | 3.537 | 2 | 0.0051 | 0.0080 | 0.0140 | 0.0204 | 0.0302 | 0.0401 | 18% |
| Fe–Fe | 3.553 | 2 | 0.0048 | 0.0072 | 0.0125 | 0.0181 | 0.0268 | 0.0355 | 21% |
| Fe–Fe | 3.556 | 2 | 0.0048 | 0.0072 | 0.0124 | 0.0181 | 0.0267 | 0.0354 | 21% |
| Fe–Fe | 3.567 | 1 | 0.0047 | 0.0069 | 0.0119 | 0.0173 | 0.0255 | 0.0338 | 21% |
| Fe–Fe | 3.576 | 1 | 0.0047 | 0.0069 | 0.0119 | 0.0173 | 0.0255 | 0.0339 | 22% |
| Te–Te | 2.726 | 1 | 0.0015 | 0.0019 | 0.0029 | 0.0041 | 0.0060 | 0.0079 | 86% |
| Te–Te | 2.730 | 1 | 0.0015 | 0.0019 | 0.0030 | 0.0042 | 0.0062 | 0.0081 | 85% |
| Te–Te | 2.985 | 1 | 0.0037 | 0.0096 | 0.0184 | 0.0273 | 0.0408 | 0.0543 | 29% |
| Te–Te | 2.985 | 1 | 0.0037 | 0.0096 | 0.0184 | 0.0273 | 0.0407 | 0.0542 | 29% |
| Te–Te | 3.111 | 1 | 0.0040 | 0.0107 | 0.0206 | 0.0306 | 0.0458 | 0.0610 | 20% |
| Te–Te | 3.111 | 1 | 0.0039 | 0.0107 | 0.0206 | 0.0306 | 0.0457 | 0.0609 | 20% |
| Te–Te | 3.475 | 1 | 0.0084 | 0.0302 | 0.0595 | 0.0890 | 0.1333 | 0.1777 | 53% |
| Te–Te | 3.475 | 1 | 0.0078 | 0.0274 | 0.0539 | 0.0806 | 0.1207 | 0.1609 | 56% |
| Te–Te | 3.475 | 1 | 0.0082 | 0.0293 | 0.0577 | 0.0863 | 0.1293 | 0.1723 | 52% |
| Te–Te | 3.475 | 1 | 0.0080 | 0.0284 | 0.0560 | 0.0837 | 0.1254 | 0.1671 | 53% |

Where a shell is narrow, a measurement sees its thermal σ² and the static variance of its lengths added together. By kind, and split at any gap of over 0.2 Å, these are:

| Pair | Contacts in the primitive cell | Mean length (Å) | Static variance (Å²) | Thermal σ² at 20 K (Å²) | At 300 K | Range of lengths (Å) | Range of σ² at 300 K |
| --- | --- | --- | --- | --- | --- | --- | --- |
| V–S | 24 | 2.453 | 0.0052 | 0.0034 | 0.0076 | 2.370 to 2.564 | 0.0055 to 0.0101 |
| Fe–S | 60 | 2.489 | 0.0001 | 0.0039 | 0.0097 | 2.469 to 2.505 | 0.0088 to 0.0109 |
| Te–S from 3.27 Å | 4 | 3.284 | 0.0002 | 0.0047 | 0.0233 | 3.269 to 3.299 | 0.0230 to 0.0236 |
| Te–S from 3.66 Å | 8 | 3.675 | 0.0002 | 0.0058 | 0.0390 | 3.660 to 3.691 | 0.0378 to 0.0405 |
| V–Fe | 4 | 2.969 | 0.0000 | 0.0044 | 0.0150 | 2.963 to 2.974 | 0.0148 to 0.0152 |
| Fe–Fe from 2.90 Å | 6 | 2.905 | 0.0000 | 0.0042 | 0.0141 | 2.899 to 2.913 | 0.0131 to 0.0148 |
| Fe–Fe from 3.48 Å | 36 | 3.508 | 0.0010 | 0.0050 | 0.0199 | 3.475 to 3.576 | 0.0173 to 0.0209 |
| Te–Te from 2.73 Å | 2 | 2.728 | 0.0000 | 0.0015 | 0.0042 | 2.726 to 2.730 | 0.0041 to 0.0042 |
| Te–Te from 2.98 Å | 4 | 3.048 | 0.0040 | 0.0038 | 0.0290 | 2.985 to 3.111 | 0.0273 to 0.0306 |
| Te–Te from 3.48 Å | 4 | 3.475 | 0.0000 | 0.0081 | 0.0849 | 3.475 to 3.475 | 0.0806 to 0.0890 |

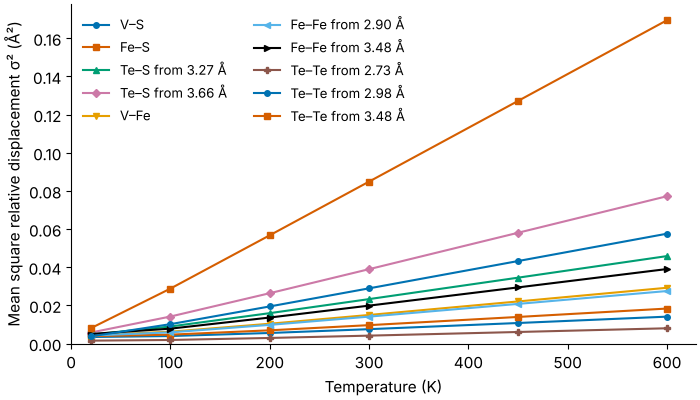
The mean σ² of each kind of near contact in S604. A stiff bond has a small value that rises slowly.

#### Pair distribution

Every pair within 13.5 Å adds a Gaussian of variance σ² at its distance. With ρᵢⱼ(r) the pairs of two elements per Å and per atom, each counted from both of its atoms, ρ the atoms per Å³ and w an element's weight, G(r) = Σ wᵢ·wⱼ·ρᵢⱼ(r)/(⟨w⟩²·r) − 4πr·ρ. Here ρ = 1/17.821. For X-rays w is taken as the atomic number, and for neutrons it is the natural element's scattering length in pymatgen's table. That length is negative for V, whose pairs with the other elements give negative peaks. At 300 K, in 1/Å²:

| r (Å) | X-rays | neutrons |
| --- | --- | --- |
| 1.20 | −0.85 | −0.85 |
| 1.30 | −0.92 | −0.92 |
| 1.40 | −0.99 | −0.99 |
| 1.50 | −1.06 | −1.06 |
| 1.60 | −1.13 | −1.13 |
| 1.70 | −1.20 | −1.20 |
| 1.80 | −1.27 | −1.27 |
| 1.90 | −1.34 | −1.34 |
| 2.00 | −1.41 | −1.41 |
| 2.10 | −1.48 | −1.48 |
| 2.20 | −1.42 | −1.45 |
| 2.30 | −0.28 | −0.50 |
| 2.40 | 2.48 | 2.92 |
| 2.50 | 3.35 | 4.92 |
| 2.60 | 1.05 | 1.73 |
| 2.70 | 0.08 | −0.46 |
| 2.80 | −0.44 | −0.48 |
| 2.90 | −0.59 | −0.23 |
| 3.00 | −0.54 | −0.69 |
| 3.10 | −0.75 | −1.29 |
| 3.20 | −0.71 | −0.99 |
| 3.30 | 0.13 | 0.92 |
| 3.40 | 1.97 | 4.33 |
| 3.50 | 3.16 | 6.38 |
| 3.60 | 1.79 | 4.34 |
| 3.70 | −0.44 | 0.67 |
| 3.80 | −1.64 | −1.58 |
| 3.90 | −1.88 | −2.30 |
| 4.00 | −1.52 | −2.23 |
| 4.10 | −0.69 | −1.48 |
| 4.20 | 0.40 | −0.04 |
| 4.30 | 1.14 | 1.40 |
| 4.40 | 1.38 | 2.62 |
| 4.50 | 1.59 | 3.64 |
| 4.60 | 1.44 | 3.18 |
| 4.70 | 0.76 | 1.49 |
| 4.80 | 0.17 | 0.26 |
| 4.90 | −0.30 | −0.39 |
| 5.00 | −1.12 | −1.27 |
| 5.10 | −2.02 | −2.39 |
| 5.20 | −2.30 | −2.99 |
| 5.30 | −1.68 | −2.48 |
| 5.40 | −0.06 | −0.53 |
| 5.50 | 1.54 | 1.64 |
| 5.60 | 1.41 | 1.68 |
| 5.70 | 0.02 | 0.08 |
| 5.80 | −0.51 | −0.29 |
| 5.90 | 0.44 | 1.46 |
| 6.00 | 1.62 | 3.58 |
| 6.10 | 1.29 | 3.63 |
| 6.20 | −0.58 | 1.21 |
| 6.30 | −2.31 | −1.59 |
| 6.40 | −2.95 | −2.98 |
| 6.50 | −2.50 | −2.51 |
| 6.60 | −1.10 | −0.47 |
| 6.70 | 0.83 | 2.16 |
| 6.80 | 2.33 | 3.92 |
| 6.90 | 2.47 | 3.97 |
| 7.00 | 1.26 | 2.48 |
| 7.10 | −0.25 | 0.38 |
| 7.20 | −0.72 | −0.82 |
| 7.30 | 0.31 | 0.00 |
| 7.40 | 1.81 | 2.01 |
| 7.50 | 2.18 | 2.81 |
| 7.60 | 1.18 | 1.64 |
| 7.70 | 0.08 | 0.19 |
| 7.80 | −0.44 | −0.24 |
| 7.90 | −0.88 | −0.42 |
| 8.00 | −1.34 | −0.93 |

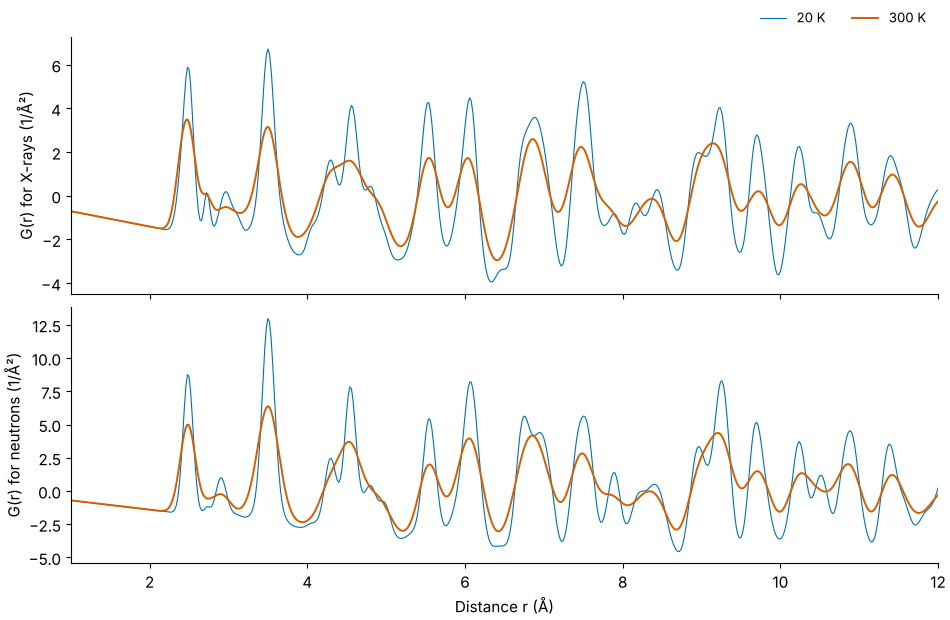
The reduced pair distribution function of S604 at 20 and 300 K, weighted for X-rays and for neutrons. The peaks' widths come from harmonic vibration alone, with no instrument's blur.

#### Kinetic energies and isotopes

An atom's kinetic energy K is half of its share of every mode's energy, and its mean force constant is its mass times its mean square angular frequency. K exceeds the classical 3kT/2 by an amount that, when hot, goes as the force constant over the mass, so among one element's sites the stiffest draws the heavy isotopes most. Modes too soft to count elsewhere are given their classical energy here. For a nominal isotope one unit heavier than the element's mean mass m, whether or not it has one, ln β = (K/kT − 3/2)/(m + 1), to first order in the mass. For the first site below at 300 K that is (43.642/25.852 − 1.5)/(32.06 + 1) = 5.69×10⁻³. Between two phases at equilibrium the difference of their 1000 ln β is the vibrational part of the fractionation, per thousand. In the heaviest elements the nucleus's size matters more.

| Element | Atoms | Nearest neighbour (Å) | K at 20 K (meV) | K at 300 K | K at 600 K | Force constant (N/m) | 1000 ln β at 300 K | At 600 K |
| --- | --- | --- | --- | --- | --- | --- | --- | --- |
| S | 1 | 2.377 | 22.811 | 43.642 | 80.046 | 128 | 5.69 | 1.46 |
| S | 1 | 2.377 | 22.809 | 43.641 | 80.046 | 128 | 5.69 | 1.46 |
| S | 1 | 2.483 | 23.685 | 43.738 | 80.090 | 130 | 5.80 | 1.48 |
| S | 1 | 2.482 | 23.679 | 43.736 | 80.089 | 130 | 5.80 | 1.48 |
| S | 1 | 2.470 | 23.085 | 43.546 | 79.992 | 125 | 5.58 | 1.42 |
| S | 1 | 2.469 | 23.047 | 43.529 | 79.983 | 124 | 5.56 | 1.42 |
| S | 1 | 2.492 | 20.820 | 42.694 | 79.550 | 102 | 4.58 | 1.17 |
| S | 1 | 2.481 | 22.887 | 43.465 | 79.950 | 123 | 5.48 | 1.40 |
| S | 1 | 2.370 | 22.725 | 43.610 | 80.029 | 127 | 5.65 | 1.45 |
| S | 1 | 2.370 | 22.723 | 43.609 | 80.029 | 127 | 5.65 | 1.45 |
| S | 1 | 2.488 | 24.274 | 43.987 | 80.220 | 136 | 6.09 | 1.56 |
| S | 1 | 2.488 | 24.267 | 43.984 | 80.219 | 136 | 6.09 | 1.56 |
| S | 1 | 2.482 | 22.859 | 43.450 | 79.942 | 122 | 5.47 | 1.40 |
| S | 1 | 2.480 | 22.813 | 43.430 | 79.932 | 122 | 5.44 | 1.39 |
| S | 1 | 2.487 | 20.904 | 42.727 | 79.567 | 103 | 4.62 | 1.18 |
| S | 1 | 2.486 | 22.784 | 43.422 | 79.927 | 121 | 5.43 | 1.39 |
| V | 1 | 2.383 | 15.458 | 41.367 | 78.877 | 107 | 1.93 | 0.49 |
| V | 1 | 2.383 | 15.454 | 41.366 | 78.876 | 107 | 1.93 | 0.49 |
| V | 1 | 2.370 | 15.729 | 41.485 | 78.938 | 112 | 2.02 | 0.51 |
| V | 1 | 2.370 | 15.727 | 41.484 | 78.938 | 112 | 2.02 | 0.51 |
| Fe | 1 | 2.480 | 12.614 | 40.341 | 78.346 | 70 | 1.06 | 0.27 |
| Fe | 1 | 2.479 | 12.646 | 40.348 | 78.350 | 71 | 1.07 | 0.27 |
| Fe | 1 | 2.490 | 12.342 | 40.270 | 78.309 | 67 | 1.02 | 0.26 |
| Fe | 1 | 2.486 | 12.698 | 40.362 | 78.357 | 71 | 1.08 | 0.27 |
| Fe | 1 | 2.486 | 12.351 | 40.272 | 78.311 | 67 | 1.02 | 0.26 |
| Fe | 1 | 2.470 | 12.505 | 40.318 | 78.334 | 69 | 1.05 | 0.26 |
| Fe | 1 | 2.469 | 12.534 | 40.324 | 78.338 | 69 | 1.05 | 0.27 |
| Fe | 1 | 2.487 | 12.323 | 40.267 | 78.308 | 67 | 1.01 | 0.26 |
| Fe | 1 | 2.481 | 12.689 | 40.362 | 78.357 | 71 | 1.08 | 0.27 |
| Fe | 1 | 2.485 | 12.335 | 40.270 | 78.309 | 67 | 1.01 | 0.26 |
| Te | 1 | 2.726 | 8.008 | 39.488 | 77.913 | 72 | 0.21 | 0.05 |
| Te | 1 | 2.726 | 8.010 | 39.488 | 77.913 | 72 | 0.21 | 0.05 |
| Te | 1 | 2.730 | 7.949 | 39.475 | 77.907 | 71 | 0.21 | 0.05 |
| Te | 1 | 2.730 | 7.954 | 39.475 | 77.907 | 71 | 0.21 | 0.05 |

### Limits

As a test, six supercells were drawn from the harmonic phonons' own distribution of displacements, with zero-point motion. This is the rms force that the harmonic constants miss in them, as a share of the whole, at the first of 100, 300 and 600 K where it passes 40%. The test's supercell is smaller than the phonons', and has harmonic constants of its own. A large share need not shift an element's mean frequency much.

| T (K) | All atoms of S604 | S | V | Fe | Te |
| --- | --- | --- | --- | --- | --- |
| 600 | 47% | 38% | 44% | 47% | 71% |

The motion is harmonic, so the peaks are symmetric. These values have no error bar of their own. With the force constants interpolated between the supercell's own wave vectors, S604 has imaginary modes down to 2.02i THz, which are left out of any sum that meets them. At q = (1/5, −4/15, −4/15) in the conventional cell's reciprocal axes, interpolation gives 2.02i THz, and a supercell that holds that wave vector gives 2.01i THz. So the structure may distort when cold, and values that hang on the lowest modes are unsure. The potential has no spins, so magnetic order, its heat capacity and its coupling to the lattice are left out. In S604 47% of the rms force at 600 K isn't harmonic, so its values at that temperature and above are rough. No separate long-range electric term is added to the phonons, so the splitting of longitudinal from transverse optical modes is missing at Γ and rough near it. A shell ends at the widest gap in its distances that begins within 1.35 times the shortest. For loose contacts a small change of structure can move that end far, so their counts and means can't be compared between polymorphs. The Te–S contacts stop at 3.691 Å, and the next is at 4.771 Å.

Relaxed in the learned potential, S604 has the same structure as S693 and S651, with no atom over 0.01 Å from its counterpart. So these values are that one structure's, and can't tell those polymorphs apart.
